# Simulated properties of Lu3B8Sb5O24, polymorph S75

The nominal charges in Lu3B8Sb5O24 are Lu +3, B +3, Sb +3 and O -2. A structure search gave the polymorphs and their orderings their names. “The learned potential” is the interatomic potential of that search. Our DFT code, like VASP, is a plane-wave DFT code. These logs supplement a report on the compound, whose other calculations supply the inputs that aren't derived here.

S75, an ordered state, as partly relaxed in r²SCAN+rVV10 with no U, in fractional coordinates:
P1; a 8.030, b 8.216, c 8.318, α 68.7, β 72.5, γ 70.0
Lu 0.016 0.037 0.968
Lu 0.026 0.969 0.486
Lu 0.506 0.032 0.481
B 0.362 0.771 0.867
B 0.655 0.217 0.641
B 0.132 0.234 0.633
B 0.874 0.758 0.866
B 0.865 0.769 0.365
B 0.137 0.246 0.129
B 0.643 0.222 0.141
B 0.367 0.751 0.382
Sb 0.751 0.462 0.268
Sb 0.729 0.532 0.742
Sb 0.242 0.477 0.760
Sb 0.232 0.541 0.243
Sb 0.524 0.985 0.999
O 0.220 0.768 0.015
O 0.026 0.232 0.291
O 0.676 0.384 0.531
O 0.387 0.933 0.762
O 0.962 0.604 0.331
O 0.726 0.062 0.592
O 0.268 0.270 0.494
O 0.526 0.681 0.286
O 0.744 0.674 0.889
O 0.035 0.113 0.669
O 0.605 0.287 0.283
O 0.838 0.881 0.953
O 0.720 0.764 0.508
O 0.542 0.220 0.805
O 0.154 0.418 0.022
O 0.908 0.928 0.274
O 0.462 0.604 0.840
O 0.221 0.097 0.071
O 0.773 0.260 0.000
O 0.035 0.723 0.743
O 0.213 0.697 0.398
O 0.538 0.106 0.171
O 0.091 0.316 0.769
O 0.332 0.886 0.455
Lu has 7 O at 2.18–2.45 Å; B has 3 O at 1.34–1.42 Å; Sb has 3 or 4 O at 2.01–2.37 Å (uncounted ones from 2.44).
By those neighbours, the Lu polyhedra share corners with one another and form sheets; no two B share an anion; no two Sb share an anion. All the bonds between cations and anions together form a three-dimensional network.

A calculation below may use another cell or other axes, or relax the structure again.

## Charges and bonding of Lu3B8Sb5O24 in polymorph S75

It is one ordered structure, in space group P1.

Bader's analysis divides space at the surfaces across which the electron density has no gradient, so that each nucleus has a basin. The basins were found in the density of all electrons, rebuilt from the projector-augmented waves, with the weights of Yu and Trinkle in critic2. The smooth valence density was then added up in them, since a grid can't resolve the cusps at the nuclei.

The cell has 40 atoms, and these vectors in Å, which fix the axes x, y and z and all fractional coordinates: a₁ = (8.0296, -0.0001, -0.0024); a₂ = (2.8152, 7.7190, 0.0009); a₃ = (2.4971, 2.3084, 7.5906). The density is that of r²SCAN+rVV10 in VASP at 600 eV, on a 3×3×3 mesh of k-points, and is tabulated on a grid of 144×144×144 points.

```
       N       E                     dE             d eps       ncg     rms          rms(c)
DAV:   1    -0.534067168210E+03   -0.53407E+03   -0.75520E+00  9600   0.268E+01    0.255E+00
DAV:   2    -0.534100031216E+03   -0.32863E-01   -0.18430E+00  9240   0.213E+01    0.142E+00
DAV:   3    -0.534113896577E+03   -0.13865E-01   -0.39108E-01  9128   0.125E+01    0.703E-01
DAV:   4    -0.534157173470E+03   -0.43277E-01   -0.45220E-01  9240   0.513E+00    0.751E-01
DAV:   5    -0.534184300942E+03   -0.27127E-01   -0.31636E-01  9832   0.494E+00    0.469E-01
DAV:   6    -0.534190635490E+03   -0.63345E-02   -0.78600E-02  9408   0.581E+00    0.294E-01
DAV:   7    -0.534200263357E+03   -0.96279E-02   -0.10625E-01  9200   0.283E+00    0.874E-02
DAV:   8    -0.534214172668E+03   -0.13909E-01   -0.13926E-01 10600   0.112E+00    0.190E-01
DAV:   9    -0.534216825157E+03   -0.26525E-02   -0.25638E-02  9600   0.815E-01    0.247E-01
DAV:  10    -0.534217540278E+03   -0.71512E-03   -0.84069E-03  8520   0.676E-01    0.170E-01
DAV:  11    -0.534217754218E+03   -0.21394E-03   -0.28783E-03  8384   0.401E-01    0.163E-01
DAV:  12    -0.534217754931E+03   -0.71330E-06   -0.11837E-03  7472   0.400E-01    0.160E-01
DAV:  13    -0.534217284179E+03    0.47075E-03   -0.95894E-04  7584   0.195E+00    0.160E-01
DAV:  14    -0.534217440597E+03   -0.15642E-03   -0.93200E-04  7704   0.599E-01    0.989E-02
DAV:  15    -0.534217605902E+03   -0.16531E-03   -0.16663E-03  8424   0.147E-01    0.117E-01
DAV:  16    -0.534217611057E+03   -0.51542E-05   -0.91947E-05  5552   0.250E-01
   1 F= -.53421761E+03 E0= -.53421761E+03  d E =-.242796E-50
```

This is critic2's table, with the atoms in order of atomic number. Volumes are in bohr³, each of 0.14818 Å³. The last column has the valence electrons in each basin, and the columns cp, ncp and mult, which label the sites, aren't used. Nor are Pop and Lap, the sums of the whole density and its Laplacian, which the cusps spoil.

```
* Integrated atomic properties
# Integrable properties 1 to 4
# Id   cp   ncp   Name  Z   mult     Volume            Pop             Lap          electrons
  1    1    1      B    5   --   1.05433646E+01  2.61017126E+00  2.64603733E-02  6.06279287E-01
  2    2    2      B    5   --   1.04421695E+01  2.59750912E+00 -2.08116365E-02  6.05653585E-01
  3    3    3      B    5   --   1.06330208E+01  2.61726548E+00  1.10646556E-01  6.19433860E-01
  4    4    4      B    5   --   1.06578045E+01  2.60846065E+00  8.37369451E-02  6.14389836E-01
  5    5    5      B    5   --   1.08374189E+01  2.60377665E+00  5.35929509E-03  6.12815546E-01
  6    6    6      B    5   --   1.05611964E+01  2.59985988E+00 -5.77316362E-03  6.08743386E-01
  7    7    7      B    5   --   1.04851267E+01  2.60604621E+00  6.42917028E-02  6.13240099E-01
  8    8    8      B    5   --   1.07732021E+01  2.62166821E+00  3.10229809E-02  6.19939989E-01
  9    9    9      O    8   --   9.21073190E+01  9.49446471E+00 -3.89289564E-01  7.50104729E+00
  10   10   10     O    8   --   9.53232310E+01  9.52528991E+00 -6.05248486E-02  7.51846148E+00
  11   11   11     O    8   --   9.45697993E+01  9.46414667E+00 -1.29843113E-01  7.47582805E+00
  12   12   12     O    8   --   9.55222947E+01  9.55879159E+00  1.55796381E-01  7.54877327E+00
  13   13   13     O    8   --   9.66546183E+01  9.46366739E+00  4.97112943E-02  7.47160312E+00
  14   14   14     O    8   --   9.24073827E+01  9.56050664E+00  1.12901255E+00  7.56610750E+00
  15   15   15     O    8   --   9.94333077E+01  9.53991991E+00  2.32872602E-01  7.54199146E+00
  16   16   16     O    8   --   1.00478084E+02  9.56252889E+00 -5.07270894E-01  7.52606386E+00
  17   17   17     O    8   --   9.48945445E+01  9.58195007E+00 -8.34528161E-01  7.49011148E+00
  18   18   18     O    8   --   9.67229318E+01  9.53381896E+00 -2.65796524E+00  7.54285687E+00
  19   19   19     O    8   --   8.88699252E+01  9.49809152E+00  7.87757633E-01  7.49862668E+00
  20   20   20     O    8   --   9.81327844E+01  9.51435758E+00 -1.43857052E+00  7.51218138E+00
  21   21   21     O    8   --   9.41676356E+01  9.53673285E+00 -3.01170746E-01  7.50656189E+00
  22   22   22     O    8   --   9.39451133E+01  9.47133786E+00  2.12801163E-01  7.46420600E+00
  23   23   23     O    8   --   9.60993507E+01  9.47463196E+00  1.14388898E-01  7.46311930E+00
  24   24   24     O    8   --   9.52926149E+01  9.55660247E+00  3.14122989E-02  7.56805564E+00
  25   25   25     O    8   --   9.91559587E+01  9.48315885E+00  5.38261489E-02  7.47899072E+00
  26   26   26     O    8   --   9.32218657E+01  9.57673377E+00  4.55733167E-01  7.54245117E+00
  27   27   27     O    8   --   9.71158606E+01  9.53727357E+00  7.89980271E-02  7.54324810E+00
  28   28   28     O    8   --   9.53507203E+01  9.61847527E+00  8.16499690E-02  7.51233087E+00
  29   29   29     O    8   --   8.93103256E+01  9.48255818E+00  3.42180716E-01  7.49444605E+00
  30   30   30     O    8   --   9.62113610E+01  9.48554562E+00 -7.74365207E-01  7.49785603E+00
  31   31   31     O    8   --   8.90537071E+01  9.47473016E+00  7.47145063E-01  7.48047388E+00
  32   32   32     O    8   --   9.75752888E+01  9.52746218E+00 -1.73682686E+00  7.54210632E+00
  33   33   33     Sb   51  --   1.12741879E+02  4.73016229E+01 -8.03292935E-01  1.29138312E+01
  34   34   34     Sb   51  --   1.13773552E+02  4.74198927E+01  9.38073207E-01  1.29306393E+01
  35   35   35     Sb   51  --   1.17687003E+02  4.75197283E+01 -1.43336127E+00  1.29608219E+01
  36   36   36     Sb   51  --   1.17494178E+02  4.81958715E+01  9.12607209E-02  1.29398991E+01
  37   37   37     Sb   51  --   1.07389781E+02  4.76445410E+01  4.37660653E-01  1.29356059E+01
  38   38   38     Lu   71  --   7.95292715E+01  6.58122810E+01  2.22545213E+00  2.27111953E+01
  39   39   39     Lu   71  --   8.06262254E+01  6.67454860E+01  7.47344205E-01  2.27087713E+01
  40   40   40     Lu   71  --   7.92261808E+01  6.73728082E+01  1.85899947E+00  2.27112428E+01
------------------------------------------------------------------------------------------------
  Sum                            3.17501740E+03  6.87399766E+02 -2.23214780E-11  3.18000001E+02
```

critic2 took 10.1 s, reading the grids included, with 16 threads (Intel(R) Xeon(R) Processor @ 2.80GHz).

The basins hold 318.000 of the cell's 318 valence electrons, and fill 470.49 of its 470.49 Å³. An atom's charge is the valence count that the calculation gives it, less the electrons N in its basin. Its radius is that of a sphere of the basin's volume.

| Site | Atoms | Fractional position | Valence | N | Charge (e) | Volume (Å³) | Radius (Å) |
| --- | --- | --- | --- | --- | --- | --- | --- |
| Lu1 | 1 | 0.016 0.037 0.968 | 25 | 22.711 | +2.289 | 11.78 | 1.41 |
| Lu2 | 1 | 0.026 0.969 0.486 | 25 | 22.709 | +2.291 | 11.95 | 1.42 |
| Lu3 | 1 | 0.506 0.032 0.481 | 25 | 22.711 | +2.289 | 11.74 | 1.41 |
| B1 | 1 | 0.362 0.771 0.867 | 3 | 0.606 | +2.394 | 1.56 | 0.72 |
| B2 | 1 | 0.655 0.217 0.641 | 3 | 0.606 | +2.394 | 1.55 | 0.72 |
| B3 | 1 | 0.132 0.234 0.633 | 3 | 0.619 | +2.381 | 1.58 | 0.72 |
| B4 | 1 | 0.874 0.758 0.866 | 3 | 0.614 | +2.386 | 1.58 | 0.72 |
| B5 | 1 | 0.865 0.769 0.365 | 3 | 0.613 | +2.387 | 1.61 | 0.73 |
| B6 | 1 | 0.137 0.246 0.129 | 3 | 0.609 | +2.391 | 1.56 | 0.72 |
| B7 | 1 | 0.643 0.222 0.141 | 3 | 0.613 | +2.387 | 1.55 | 0.72 |
| B8 | 1 | 0.367 0.751 0.382 | 3 | 0.620 | +2.380 | 1.60 | 0.73 |
| Sb1 | 1 | 0.751 0.462 0.268 | 15 | 12.914 | +2.086 | 16.71 | 1.59 |
| Sb2 | 1 | 0.729 0.532 0.742 | 15 | 12.931 | +2.069 | 16.86 | 1.59 |
| Sb3 | 1 | 0.242 0.477 0.760 | 15 | 12.961 | +2.039 | 17.44 | 1.61 |
| Sb4 | 1 | 0.232 0.541 0.243 | 15 | 12.940 | +2.060 | 17.41 | 1.61 |
| Sb5 | 1 | 0.524 0.985 0.999 | 15 | 12.936 | +2.064 | 15.91 | 1.56 |
| O1 | 1 | 0.220 0.768 0.015 | 6 | 7.501 | -1.501 | 13.65 | 1.48 |
| O2 | 1 | 0.026 0.232 0.291 | 6 | 7.519 | -1.519 | 14.13 | 1.50 |
| O3 | 1 | 0.676 0.384 0.531 | 6 | 7.476 | -1.476 | 14.01 | 1.50 |
| O4 | 1 | 0.387 0.933 0.762 | 6 | 7.549 | -1.549 | 14.15 | 1.50 |
| O5 | 1 | 0.962 0.604 0.331 | 6 | 7.472 | -1.472 | 14.32 | 1.51 |
| O6 | 1 | 0.726 0.062 0.592 | 6 | 7.566 | -1.566 | 13.69 | 1.48 |
| O7 | 1 | 0.268 0.270 0.494 | 6 | 7.542 | -1.542 | 14.73 | 1.52 |
| O8 | 1 | 0.526 0.681 0.286 | 6 | 7.526 | -1.526 | 14.89 | 1.53 |
| O9 | 1 | 0.744 0.674 0.889 | 6 | 7.490 | -1.490 | 14.06 | 1.50 |
| O10 | 1 | 0.035 0.113 0.669 | 6 | 7.543 | -1.543 | 14.33 | 1.51 |
| O11 | 1 | 0.605 0.287 0.283 | 6 | 7.499 | -1.499 | 13.17 | 1.46 |
| O12 | 1 | 0.838 0.881 0.953 | 6 | 7.512 | -1.512 | 14.54 | 1.51 |
| O13 | 1 | 0.720 0.764 0.508 | 6 | 7.507 | -1.507 | 13.95 | 1.49 |
| O14 | 1 | 0.542 0.220 0.805 | 6 | 7.464 | -1.464 | 13.92 | 1.49 |
| O15 | 1 | 0.154 0.418 0.022 | 6 | 7.463 | -1.463 | 14.24 | 1.50 |
| O16 | 1 | 0.908 0.928 0.274 | 6 | 7.568 | -1.568 | 14.12 | 1.50 |
| O17 | 1 | 0.462 0.604 0.840 | 6 | 7.479 | -1.479 | 14.69 | 1.52 |
| O18 | 1 | 0.221 0.097 0.071 | 6 | 7.543 | -1.543 | 13.81 | 1.49 |
| O19 | 1 | 0.773 0.260 0.000 | 6 | 7.543 | -1.543 | 14.39 | 1.51 |
| O20 | 1 | 0.035 0.723 0.743 | 6 | 7.512 | -1.512 | 14.13 | 1.50 |
| O21 | 1 | 0.213 0.697 0.398 | 6 | 7.494 | -1.494 | 13.23 | 1.47 |
| O22 | 1 | 0.538 0.106 0.172 | 6 | 7.498 | -1.498 | 14.26 | 1.50 |
| O23 | 1 | 0.091 0.316 0.769 | 6 | 7.481 | -1.481 | 13.20 | 1.47 |
| O24 | 1 | 0.332 0.886 0.455 | 6 | 7.542 | -1.542 | 14.46 | 1.51 |

For an error bar the charges were found again in r²SCAN with lighter settings: 500 eV, a 2×2×2 mesh, a grid of 120×120×120 points and no rVV10.

```
* Integrated atomic properties
# Integrable properties 1 to 4
# Id   cp   ncp   Name  Z   mult     Volume            Pop             Lap          electrons
  1    1    1      B    5   --   1.07571683E+01  2.60935032E+00 -5.90053101E-02  6.17781804E-01
  2    2    2      B    5   --   1.06434010E+01  2.61190994E+00  1.73756030E-01  6.16935119E-01
  3    3    3      B    5   --   1.08437042E+01  2.64167545E+00  3.67822311E-01  6.30979125E-01
  4    4    4      B    5   --   1.08583753E+01  2.62786781E+00  4.16558048E-01  6.25618092E-01
  5    5    5      B    5   --   1.10542248E+01  2.62337083E+00  1.40409779E-01  6.24263664E-01
  6    6    6      B    5   --   1.07620474E+01  2.60707058E+00  7.76926559E-02  6.19965147E-01
  7    7    7      B    5   --   1.07014638E+01  2.62188802E+00  1.43188221E-01  6.24946338E-01
  8    8    8      B    5   --   1.09837265E+01  2.64265639E+00  5.54550764E-01  6.31255870E-01
  9    9    9      O    8   --   9.20313502E+01  9.48747113E+00  6.23993497E-01  7.49735349E+00
  10   10   10     O    8   --   9.52103322E+01  9.60696370E+00  1.50048063E-01  7.51467654E+00
  11   11   11     O    8   --   9.45253690E+01  9.53842706E+00  6.36436334E-01  7.47275888E+00
  12   12   12     O    8   --   9.53636974E+01  9.51654059E+00  2.23038451E+00  7.54365537E+00
  13   13   13     O    8   --   9.66069842E+01  9.43567950E+00 -7.69060279E-01  7.46849404E+00
  14   14   14     O    8   --   9.22528276E+01  9.55994298E+00 -1.42726351E-01  7.56124401E+00
  15   15   15     O    8   --   9.93019907E+01  9.51560752E+00  1.47142714E-01  7.53743421E+00
  16   16   16     O    8   --   1.00343207E+02  9.52961713E+00 -4.16431590E-01  7.52236093E+00
  17   17   17     O    8   --   9.48204201E+01  9.48431926E+00 -5.19525870E-01  7.48646724E+00
  18   18   18     O    8   --   9.66762979E+01  9.52756873E+00 -2.98441882E-02  7.53918166E+00
  19   19   19     O    8   --   8.87817471E+01  9.48086010E+00  7.73163193E-02  7.49485538E+00
  20   20   20     O    8   --   9.80759755E+01  9.47598019E+00 -6.97910410E-01  7.50850356E+00
  21   21   21     O    8   --   9.40741274E+01  9.49605642E+00 -3.26778979E-02  7.50253329E+00
  22   22   22     O    8   --   9.38740418E+01  9.44297962E+00 -6.92227901E-01  7.46074629E+00
  23   23   23     O    8   --   9.60567853E+01  9.44178363E+00  1.80683801E-01  7.46005946E+00
  24   24   24     O    8   --   9.51218836E+01  9.58334575E+00  2.33888016E-01  7.56317867E+00
  25   25   25     O    8   --   9.90707428E+01  9.44899164E+00 -2.90575908E-01  7.47565207E+00
  26   26   26     O    8   --   9.31024024E+01  9.49716384E+00  1.68828921E+00  7.53857137E+00
  27   27   27     O    8   --   9.69993270E+01  9.58910438E+00 -2.70658665E-01  7.53856499E+00
  28   28   28     O    8   --   9.52258007E+01  9.54858828E+00  3.61047970E-01  7.50876747E+00
  29   29   29     O    8   --   8.92118535E+01  9.46133860E+00  7.80126531E+00  7.49121588E+00
  30   30   30     O    8   --   9.61961644E+01  9.46197196E+00  1.04102878E+01  7.49454390E+00
  31   31   31     O    8   --   8.90069303E+01  9.54321837E+00  1.23255256E+00  7.47792789E+00
  32   32   32     O    8   --   9.75311151E+01  9.51968187E+00 -1.82885809E+00  7.53859821E+00
  33   33   33     Sb   51  --   1.12733188E+02  4.73776755E+01 -7.57696265E-02  1.29126348E+01
  34   34   34     Sb   51  --   1.13757868E+02  4.73924469E+01  6.28028869E-02  1.29297252E+01
  35   35   35     Sb   51  --   1.17649001E+02  4.76074859E+01 -2.64734415E+00  1.29594742E+01
  36   36   36     Sb   51  --   1.17524702E+02  5.18518165E+01 -6.61854271E+00  1.29391744E+01
  37   37   37     Sb   51  --   1.07460191E+02  6.52038034E+01 -1.35190019E+01  1.29355487E+01
  38   38   38     Lu   71  --   7.96611128E+01  6.70986847E+01 -8.62953555E-01  2.27120837E+01
  39   39   39     Lu   71  --   8.08012032E+01  6.60251620E+01 -1.21504973E+00  2.27092900E+01
  40   40   40     Lu   71  --   7.93646479E+01  6.67955468E+01  2.97804730E+00  2.27129802E+01
------------------------------------------------------------------------------------------------
  Sum                            3.17501740E+03  7.08531613E+02  1.75028880E-11  3.18000001E+02
```

critic2 took 6.5 s, reading the grids included, with 16 threads (AMD EPYC).

Then they were found with those settings in the hybrid HSE06.

```
       N       E                     dE             d eps       ncg     rms          rms(c)
DAV:   1    -0.361190818399E+03   -0.36119E+03   -0.40252E+00  4276   0.855E+01    0.210E+00
DAV:   2    -0.361446891732E+03   -0.25607E+00   -0.25595E+00  5300   0.113E+01    0.121E+00
DAV:   3    -0.361481695633E+03   -0.34804E-01   -0.37720E-01  4416   0.395E+00    0.125E+00
DAV:   4    -0.361480952060E+03    0.74357E-03   -0.69515E-02  4264   0.188E+00    0.931E-01
DAV:   5    -0.361481182638E+03   -0.23058E-03   -0.36853E-02  3980   0.141E+00    0.727E-01
DAV:   6    -0.361480113117E+03    0.10695E-02   -0.85918E-03  3008   0.119E+00    0.543E-01
DAV:   7    -0.361479937461E+03    0.17566E-03   -0.91505E-03  2972   0.789E-01    0.425E-01
DAV:   8    -0.361479561810E+03    0.37565E-03   -0.21937E-03  2164   0.691E-01    0.319E-01
DAV:   9    -0.361479322319E+03    0.23949E-03   -0.12131E-03  1868   0.585E-01    0.241E-01
DAV:  10    -0.361479210931E+03    0.11139E-03   -0.92375E-04  1768   0.501E-01    0.181E-01
DAV:  11    -0.361479173422E+03    0.37509E-04   -0.73806E-04  1728   0.510E-01    0.139E-01
DAV:  12    -0.361479179496E+03   -0.60747E-05   -0.67855E-04  1704   0.432E-01    0.104E-01
DAV:  13    -0.361479206945E+03   -0.27449E-04   -0.58545E-04  1692   0.461E-01    0.796E-02
DAV:  14    -0.361479245258E+03   -0.38313E-04   -0.54172E-04  1656   0.384E-01
   1 F= -.36147925E+03 E0= -.36147925E+03  d E =-.252159E-26
```

```
* Integrated atomic properties
# Integrable properties 1 to 4
# Id   cp   ncp   Name  Z   mult     Volume            Pop             Lap          electrons
  1    1    1      B    5   --   1.09849338E+01  2.62453871E+00  2.04694199E-02  6.33151222E-01
  2    2    2      B    5   --   1.08618509E+01  2.62660299E+00  1.72230662E-01  6.31802560E-01
  3    3    3      B    5   --   1.10624223E+01  2.65680945E+00  3.52035937E-01  6.46154816E-01
  4    4    4      B    5   --   1.10821899E+01  2.64299393E+00  4.08535555E-01  6.40884122E-01
  5    5    5      B    5   --   1.12743865E+01  2.63807811E+00  1.38962768E-01  6.39217246E-01
  6    6    6      B    5   --   1.09824021E+01  2.62202952E+00  7.67397581E-02  6.35121600E-01
  7    7    7      B    5   --   1.09262871E+01  2.63688644E+00  1.52383326E-01  6.40023750E-01
  8    8    8      B    5   --   1.12078962E+01  2.65788447E+00  5.53092767E-01  6.46727533E-01
  9    9    9      O    8   --   9.21934824E+01  9.49348369E+00  8.70090152E-01  7.50335186E+00
  10   10   10     O    8   --   9.54293713E+01  9.61503779E+00  2.37960562E-01  7.52213390E+00
  11   11   11     O    8   --   9.47063460E+01  9.54372148E+00  7.47649650E-01  7.47751008E+00
  12   12   12     O    8   --   9.55490371E+01  9.52331819E+00  1.92901948E+00  7.55016158E+00
  13   13   13     O    8   --   9.68213302E+01  9.44102814E+00 -1.10479599E+00  7.47358041E+00
  14   14   14     O    8   --   9.23196426E+01  9.56301046E+00 -2.01903966E-01  7.56454877E+00
  15   15   15     O    8   --   9.95684834E+01  9.52362261E+00  1.85928197E-01  7.54550086E+00
  16   16   16     O    8   --   1.00655714E+02  9.53761732E+00 -6.52884100E-01  7.52963859E+00
  17   17   17     O    8   --   9.50850182E+01  9.49116271E+00 -7.72778655E-01  7.49271237E+00
  18   18   18     O    8   --   9.68034632E+01  9.53298330E+00 -2.05215122E-01  7.54417786E+00
  19   19   19     O    8   --   8.90110632E+01  9.48795865E+00  6.86154122E-02  7.50176988E+00
  20   20   20     O    8   --   9.83038008E+01  9.48349008E+00 -2.95271880E-01  7.51572706E+00
  21   21   21     O    8   --   9.42880383E+01  9.50234048E+00  1.58298040E-02  7.50916530E+00
  22   22   22     O    8   --   9.41345988E+01  9.45102326E+00 -7.67952453E-01  7.46815148E+00
  23   23   23     O    8   --   9.62804680E+01  9.44778973E+00  8.94828007E-02  7.46557888E+00
  24   24   24     O    8   --   9.52003224E+01  9.58647753E+00  2.29987305E-01  7.56644148E+00
  25   25   25     O    8   --   9.93290542E+01  9.45508334E+00 -2.20353468E-01  7.48148305E+00
  26   26   26     O    8   --   9.32415014E+01  9.50259502E+00  1.14146799E+00  7.54396773E+00
  27   27   27     O    8   --   9.72061617E+01  9.59582150E+00 -2.39759108E-01  7.54545892E+00
  28   28   28     O    8   --   9.54064166E+01  9.55328661E+00  3.32195169E-01  7.51357242E+00
  29   29   29     O    8   --   8.94584671E+01  9.46891392E+00  7.64110123E+00  7.49827060E+00
  30   30   30     O    8   --   9.63382423E+01  9.46570567E+00  1.02506876E+01  7.49848378E+00
  31   31   31     O    8   --   8.93006949E+01  9.55220819E+00  1.17683845E+00  7.48622313E+00
  32   32   32     O    8   --   9.76559481E+01  9.52400620E+00 -1.61220142E+00  7.54273963E+00
  33   33   33     Sb   51  --   1.11809042E+02  4.73441642E+01  1.75320068E-01  1.28799337E+01
  34   34   34     Sb   51  --   1.12752282E+02  4.73560292E+01  1.00284745E-01  1.28940176E+01
  35   35   35     Sb   51  --   1.16668471E+02  4.75703369E+01 -2.64353124E+00  1.29235810E+01
  36   36   36     Sb   51  --   1.16545148E+02  5.18158456E+01 -6.05760465E+00  1.29038466E+01
  37   37   37     Sb   51  --   1.06491490E+02  6.51651295E+01 -1.29716267E+01  1.28976397E+01
  38   38   38     Lu   71  --   7.90952419E+01  6.70696456E+01 -8.44995664E-01  2.26830438E+01
  39   39   39     Lu   71  --   8.02182677E+01  6.59960734E+01 -1.24878126E+00  2.26807489E+01
  40   40   40     Lu   71  --   7.87684209E+01  6.67681141E+01  2.77274682E+00  2.26837573E+01
------------------------------------------------------------------------------------------------
  Sum                            3.17501740E+03  7.08532848E+02  5.61328761E-13  3.18000001E+02
```

The error bar is the root of the sum of the squares of the two changes in each element's mean. It covers the settings and the choice between these two functionals, and not the choice of how to divide space.

| Element | First run (e) | Lighter settings (e) | HSE06 (e) | ± |
| --- | --- | --- | --- | --- |
| Lu | +2.290 | +2.289 | +2.317 | 0.029 |
| B | +2.387 | +2.376 | +2.361 | 0.019 |
| Sb | +2.064 | +2.065 | +2.100 | 0.036 |
| O | -1.512 | -1.508 | -1.514 | 0.007 |

Hirshfeld's rule divides space otherwise. It shares the density at each point among the atoms in proportion to their free, neutral densities, and usually gives smaller charges. Here it was applied to the smooth valence density of the first run.

```
* Integrated atomic properties
# Integrable properties 1 to 4
# Id   cp   ncp   Name  Z   mult     Volume            Pop             Lap          electrons
  1    1    1      B    5   --   6.76428556E+01  4.77856719E+00  4.01787755E+00  2.79755875E+00
  2    2    2      B    5   --   6.61602642E+01  4.76087181E+00  4.03568021E+00  2.79233080E+00
  3    3    3      B    5   --   6.63470960E+01  4.78501030E+00  4.01683699E+00  2.81419921E+00
  4    4    4      B    5   --   6.77728728E+01  4.76654008E+00  4.06561725E+00  2.79455636E+00
  5    5    5      B    5   --   6.68711874E+01  4.76146069E+00  4.01221067E+00  2.79470384E+00
  6    6    6      B    5   --   6.70453932E+01  4.76753832E+00  4.00638615E+00  2.79974249E+00
  7    7    7      B    5   --   6.70895286E+01  4.77393223E+00  4.04117930E+00  2.80703142E+00
  8    8    8      B    5   --   6.78719907E+01  4.79197451E+00  3.99463435E+00  2.81527882E+00
  9    9    9      O    8   --   5.31387166E+01  8.27418657E+00 -2.84084765E+00  6.27708090E+00
  10   10   10     O    8   --   5.45222715E+01  8.30806030E+00 -2.77089363E+00  6.29924464E+00
  11   11   11     O    8   --   5.52874905E+01  8.25992608E+00 -2.77375310E+00  6.26080932E+00
  12   12   12     O    8   --   5.47393072E+01  8.32620714E+00 -2.74397728E+00  6.31410207E+00
  13   13   13     O    8   --   5.57159164E+01  8.25867105E+00 -2.79190941E+00  6.25621320E+00
  14   14   14     O    8   --   5.31820602E+01  8.31361110E+00 -2.77912710E+00  6.31930494E+00
  15   15   15     O    8   --   5.60196734E+01  8.31885727E+00 -2.75391155E+00  6.31761492E+00
  16   16   16     O    8   --   5.68673940E+01  8.33959799E+00 -2.78642735E+00  6.29251681E+00
  17   17   17     O    8   --   5.56081264E+01  8.37691995E+00 -2.75996110E+00  6.27446803E+00
  18   18   18     O    8   --   5.49414679E+01  8.30286495E+00 -2.75070618E+00  6.31270360E+00
  19   19   19     O    8   --   5.20687032E+01  8.26754746E+00 -2.84408022E+00  6.26176495E+00
  20   20   20     O    8   --   5.59581886E+01  8.29757510E+00 -2.76550852E+00  6.29152872E+00
  21   21   21     O    8   --   5.35186563E+01  8.30777401E+00 -2.84941846E+00  6.27366887E+00
  22   22   22     O    8   --   5.48191434E+01  8.27189159E+00 -2.79293947E+00  6.25488454E+00
  23   23   23     O    8   --   5.59666769E+01  8.28031845E+00 -2.76480280E+00  6.25850236E+00
  24   24   24     O    8   --   5.42333527E+01  8.29865402E+00 -2.80868477E+00  6.30883082E+00
  25   25   25     O    8   --   5.67391449E+01  8.27964272E+00 -2.77891022E+00  6.26522410E+00
  26   26   26     O    8   --   5.33585148E+01  8.33254342E+00 -2.83962378E+00  6.29372481E+00
  27   27   27     O    8   --   5.53846221E+01  8.31601082E+00 -2.73085183E+00  6.31923418E+00
  28   28   28     O    8   --   5.38033448E+01  8.38356234E+00 -2.88661058E+00  6.27209997E+00
  29   29   29     O    8   --   5.20050962E+01  8.25554416E+00 -2.86939184E+00  6.26063515E+00
  30   30   30     O    8   --   5.42252962E+01  8.25027988E+00 -2.85296609E+00  6.25594674E+00
  31   31   31     O    8   --   5.20197720E+01  8.25942029E+00 -2.86050483E+00  6.25866164E+00
  32   32   32     O    8   --   5.50023017E+01  8.29866183E+00 -2.73896437E+00  6.31451094E+00
  33   33   33     Sb   51  --   1.71308556E+02  4.87223800E+01  4.09301875E+00  1.43475885E+01
  34   34   34     Sb   51  --   1.72303123E+02  4.88047972E+01  4.00984104E+00  1.43282186E+01
  35   35   35     Sb   51  --   1.72942827E+02  4.88742085E+01  3.86893922E+00  1.43277930E+01
  36   36   36     Sb   51  --   1.73908880E+02  4.95693911E+01  3.95440607E+00  1.43261314E+01
  37   37   37     Sb   51  --   1.62692200E+02  4.90187238E+01  4.00368901E+00  1.43225686E+01
  38   38   38     Lu   71  --   1.57887796E+02  6.75256506E+01  5.03133537E+00  2.43807712E+01
  39   39   39     Lu   71  --   1.58682852E+02  6.84359142E+01  4.95391328E+00  2.43582883E+01
  40   40   40     Lu   71  --   1.59364739E+02  6.90844767E+01  5.02920692E+00  2.43799633E+01
------------------------------------------------------------------------------------------------
  Sum                            3.17501740E+03  6.87399766E+02  3.18352456E-10  3.18000001E+02
```

critic2 took 35.0 s, reading the grids included, with 16 threads (Intel(R) Xeon(R) Processor @ 2.80GHz).

| Element | Valence | Mean N | Hirshfeld charge (e) | Bader charge (e) |
| --- | --- | --- | --- | --- |
| Lu | 25 | 24.373 | +0.627 | +2.290 |
| B | 3 | 2.802 | +0.198 | +2.387 |
| Sb | 15 | 14.330 | +0.670 | +2.064 |
| O | 6 | 6.284 | -0.284 | -1.512 |

The nominal charges are oxidation states that were assumed with the composition, and not calculated, so they need not be this structure's. Against them the mean Bader charges are Lu +2.29 for +3 (76%), B +2.39 for +3 (80%), Sb +2.06 for +3 (69%) and O -1.51 for -2 (76%).

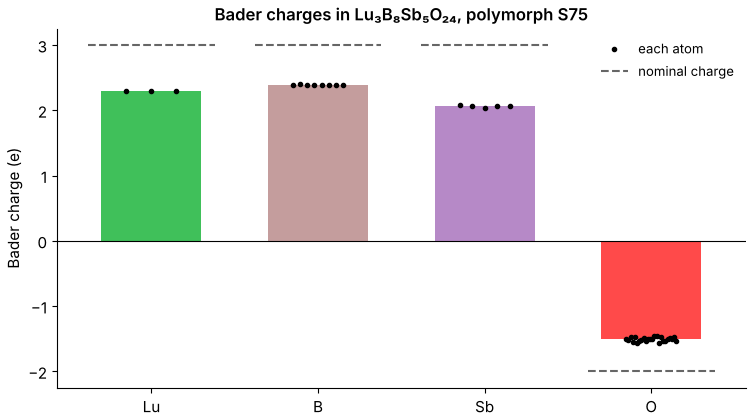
The Bader charge of each atom (dots) and each element's mean (bars), with the assumed nominal charges (dashed).

Neighbours are pairs with no third atom in the sphere that they span, and within 1.2 times either atom's nearest distance, with each distance scaled by the two covalent radii. A contact with under a fifth of the density of the densest one between the same elements is left out, as is one whose line dips twice. Along each pair's straight line the density of all electrons was interpolated, and its least value found. That lies close to the bond critical point of an unbent bond. It is low where closed shells touch, and higher where electrons are shared. Its place divides the distance into two radii.

| Pair | Distance (Å) | In the cell | Least density (e/Å³) | First radius (Å) | Second radius (Å) |
| --- | --- | --- | --- | --- | --- |
| B7–O19 | 1.338 | 1 | 1.563 | 0.44 | 0.90 |
| B1–O4 | 1.341 | 1 | 1.546 | 0.44 | 0.90 |
| B3–O7 | 1.351 | 1 | 1.514 | 0.45 | 0.91 |
| B8–O8 | 1.351 | 1 | 1.477 | 0.45 | 0.91 |
| B2–O6 | 1.354 | 1 | 1.500 | 0.45 | 0.91 |
| B8–O24 | 1.355 | 1 | 1.488 | 0.45 | 0.91 |
| B5–O16 | 1.356 | 1 | 1.497 | 0.45 | 0.91 |
| B3–O10 | 1.360 | 1 | 1.477 | 0.45 | 0.91 |
| B6–O2 | 1.362 | 1 | 1.457 | 0.45 | 0.91 |
| B4–O12 | 1.364 | 1 | 1.458 | 0.45 | 0.91 |
| B6–O18 | 1.367 | 1 | 1.446 | 0.45 | 0.92 |
| B4–O9 | 1.371 | 1 | 1.408 | 0.45 | 0.92 |
| B2–O3 | 1.377 | 1 | 1.380 | 0.45 | 0.92 |
| B7–O11 | 1.383 | 1 | 1.375 | 0.46 | 0.93 |
| B7–O22 | 1.391 | 1 | 1.340 | 0.46 | 0.93 |
| B5–O13 | 1.392 | 1 | 1.338 | 0.46 | 0.93 |
| B1–O17 | 1.393 | 1 | 1.328 | 0.46 | 0.93 |
| B5–O5 | 1.393 | 1 | 1.331 | 0.46 | 0.93 |
| B2–O14 | 1.395 | 1 | 1.325 | 0.46 | 0.93 |
| B6–O15 | 1.395 | 1 | 1.318 | 0.46 | 0.93 |
| B1–O1 | 1.398 | 1 | 1.311 | 0.46 | 0.94 |
| B4–O20 | 1.399 | 1 | 1.317 | 0.46 | 0.94 |
| B8–O21 | 1.404 | 1 | 1.298 | 0.46 | 0.94 |
| B3–O23 | 1.417 | 1 | 1.245 | 0.47 | 0.95 |
| Sb3–O15 | 2.006 | 1 | 0.789 | 1.02 | 0.98 |
| Sb1–O3 | 2.007 | 1 | 0.782 | 1.02 | 0.98 |
| Sb4–O5 | 2.013 | 1 | 0.777 | 1.03 | 0.99 |
| Sb2–O17 | 2.017 | 1 | 0.763 | 1.03 | 0.99 |
| Sb2–O9 | 2.023 | 1 | 0.753 | 1.03 | 0.99 |
| Sb5–O14 | 2.039 | 1 | 0.742 | 1.04 | 1.00 |
| Sb3–O23 | 2.053 | 1 | 0.711 | 1.05 | 1.01 |
| Sb5–O22 | 2.067 | 1 | 0.687 | 1.05 | 1.01 |
| Sb4–O21 | 2.070 | 1 | 0.693 | 1.06 | 1.01 |
| Sb1–O8 | 2.081 | 1 | 0.630 | 1.04 | 1.04 |
| Sb1–O11 | 2.087 | 1 | 0.662 | 1.06 | 1.02 |
| Sb3–O20 | 2.118 | 1 | 0.604 | 1.06 | 1.06 |
| Sb4–O1 | 2.126 | 1 | 0.606 | 1.06 | 1.06 |
| Sb2–O13 | 2.172 | 1 | 0.554 | 1.09 | 1.09 |
| Sb5–O18 | 2.262 | 1 | 0.459 | 1.15 | 1.11 |
| Sb5–O12 | 2.326 | 1 | 0.421 | 1.19 | 1.14 |
| Sb1–O2 | 2.371 | 1 | 0.377 | 1.23 | 1.14 |
| Lu2–O2 | 2.180 | 1 | 0.524 | 1.16 | 1.02 |
| Lu1–O19 | 2.200 | 1 | 0.487 | 1.17 | 1.03 |
| Lu3–O4 | 2.203 | 1 | 0.485 | 1.17 | 1.04 |
| Lu3–O7 | 2.228 | 1 | 0.456 | 1.18 | 1.05 |
| Lu1–O1 | 2.237 | 1 | 0.451 | 1.16 | 1.07 |
| Lu3–O24 | 2.238 | 1 | 0.444 | 1.16 | 1.07 |
| Lu2–O6 | 2.262 | 1 | 0.419 | 1.18 | 1.09 |
| Lu3–O13 | 2.267 | 1 | 0.416 | 1.18 | 1.09 |
| Lu2–O24 | 2.274 | 1 | 0.424 | 1.18 | 1.09 |
| Lu1–O12 | 2.277 | 1 | 0.403 | 1.18 | 1.09 |
| Lu2–O10 | 2.278 | 1 | 0.406 | 1.18 | 1.09 |
| Lu1–O10 | 2.298 | 1 | 0.398 | 1.19 | 1.10 |
| Lu1–O18 | 2.319 | 1 | 0.362 | 1.21 | 1.11 |
| Lu3–O6 | 2.336 | 1 | 0.349 | 1.19 | 1.14 |
| Lu2–O20 | 2.349 | 1 | 0.339 | 1.20 | 1.15 |
| Lu3–O11 | 2.362 | 1 | 0.326 | 1.20 | 1.16 |
| Lu1–O16 | 2.366 | 1 | 0.326 | 1.21 | 1.16 |
| Lu3–O22 | 2.377 | 1 | 0.316 | 1.21 | 1.16 |
| Lu2–O16 | 2.398 | 1 | 0.307 | 1.22 | 1.18 |
| Lu1–O23 | 2.433 | 1 | 0.272 | 1.24 | 1.19 |
| Lu2–O21 | 2.451 | 1 | 0.261 | 1.25 | 1.20 |

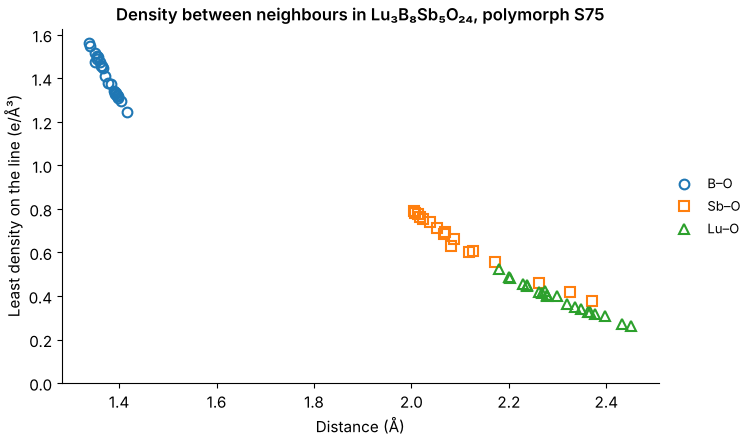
The least electron density on the straight line between each pair of neighbours, against their distance.

This is the density in e/Å³ along the densest contact of each pair of elements, against the share of the way from the first atom to the second.

| Share | B–O, 1.34 Å | Sb–O, 2.01 Å | Lu–O, 2.18 Å |
| --- | --- | --- | --- |
| 0.15 | 13 | 36.2 | 66.8 |
| 0.20 | 4.67 | 23.7 | 19.4 |
| 0.25 | 2.26 | 12.5 | 8.33 |
| 0.30 | 1.63 | 5.72 | 4.29 |
| 0.35 | 1.58 | 2.65 | 2.25 |
| 0.40 | 1.72 | 1.4 | 1.21 |
| 0.45 | 1.97 | 0.926 | 0.72 |
| 0.50 | 2.3 | 0.795 | 0.541 |
| 0.55 | 2.73 | 0.854 | 0.544 |
| 0.60 | 3.28 | 1.06 | 0.708 |
| 0.65 | 3.98 | 1.45 | 1.05 |
| 0.70 | 4.85 | 2.09 | 1.65 |
| 0.75 | 5.86 | 3.07 | 2.64 |
| 0.80 | 7.26 | 4.48 | 4.18 |
| 0.85 | 12.2 | 6.25 | 6.24 |

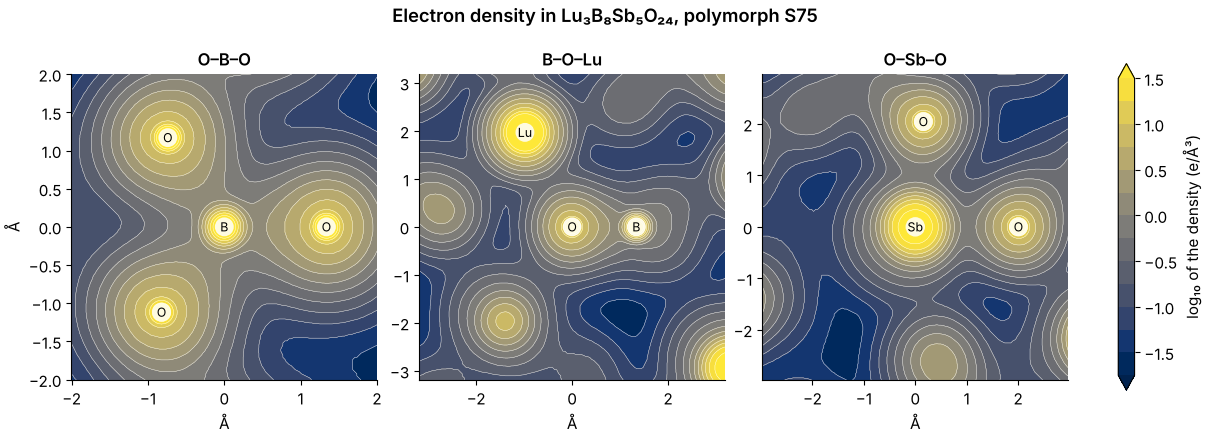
The density of all electrons in planes through O–B–O, B–O–Lu and O–Sb–O, with contours a quarter of a decade apart. Atoms within 0.35 Å of a plane are labelled.

The electron localisation function, ELF, is near 1 where electrons pair, 0.5 in a uniform gas, and near 0 between closed shells. It was found from the smooth valence orbitals on a grid of 48×50×50 points, so it is only qualitative near a nucleus, and means nothing inside the cores. These are its values along the same lines.

| Share | B–O | Sb–O | Lu–O |
| --- | --- | --- | --- |
| 0.25 | 0.49 | 0.05 | 0.69 |
| 0.30 | 0.70 | 0.12 | 0.66 |
| 0.35 | 0.81 | 0.21 | 0.55 |
| 0.40 | 0.86 | 0.28 | 0.37 |
| 0.45 | 0.88 | 0.32 | 0.20 |
| 0.50 | 0.88 | 0.38 | 0.15 |
| 0.55 | 0.88 | 0.51 | 0.25 |
| 0.60 | 0.85 | 0.68 | 0.53 |
| 0.65 | 0.81 | 0.80 | 0.78 |
| 0.70 | 0.74 | 0.83 | 0.86 |
| 0.75 | 0.64 | 0.81 | 0.87 |

| Pair | Mean ELF where the density is least |
| --- | --- |
| B–O | 0.75 |
| Sb–O | 0.33 |
| Lu–O | 0.13 |

Only the outer shell of B counts in this ELF, which raises it beside that element even where a bond is ionic. A high value there doesn't show covalent bonding.

Its maxima above 0.6 that lie over 0.45 Å from every nucleus mark bonding pairs, lone pairs, or the closed outer shell of an anion or a cation. One this close to a heavy atom can lie inside its core. In a void with almost no density the function is unreliable. Those over 0.5 Å beyond the nearest atom's covalent radius aren't listed. This is the highest beside each site.

| Nearest site | ELF | Fractional position | Distance (Å) | Next nearest | Its distance (Å) |
| --- | --- | --- | --- | --- | --- |
| O5 | 0.89 | 0.938 0.540 0.380 | 0.59 | B5 | 1.74 |
| O17 | 0.89 | 0.438 0.540 0.900 | 0.62 | B1 | 1.73 |
| O14 | 0.89 | 0.521 0.280 0.840 | 0.61 | B2 | 1.83 |
| O9 | 0.89 | 0.667 0.680 0.940 | 0.63 | B4 | 1.84 |
| O15 | 0.89 | 0.104 0.480 0.040 | 0.57 | B6 | 1.75 |
| O20 | 0.89 | 0.958 0.740 0.800 | 0.66 | B4 | 0.74 |
| O3 | 0.88 | 0.667 0.300 0.580 | 0.68 | B2 | 0.71 |
| O23 | 0.88 | 0.042 0.280 0.840 | 0.64 | B3 | 1.78 |
| O21 | 0.88 | 0.292 0.720 0.380 | 0.68 | B8 | 0.74 |
| O22 | 0.88 | 0.479 0.100 0.240 | 0.62 | B7 | 1.75 |
| B3 | 0.88 | 0.188 0.260 0.560 | 0.65 | O7 | 0.71 |
| O11 | 0.88 | 0.542 0.280 0.340 | 0.59 | B7 | 1.77 |
| B2 | 0.88 | 0.604 0.220 0.720 | 0.67 | O14 | 0.73 |
| O13 | 0.88 | 0.792 0.760 0.440 | 0.68 | B5 | 0.72 |
| B1 | 0.88 | 0.292 0.760 0.940 | 0.69 | O1 | 0.71 |
| O1 | 0.88 | 0.167 0.840 0.020 | 0.61 | Lu1 | 1.65 |
| O18 | 0.88 | 0.208 0.020 0.120 | 0.64 | B6 | 1.77 |
| B7 | 0.88 | 0.708 0.240 0.080 | 0.63 | O19 | 0.72 |
| O24 | 0.88 | 0.354 0.820 0.420 | 0.65 | B8 | 0.71 |
| O12 | 0.88 | 0.896 0.920 0.940 | 0.61 | Lu1 | 1.69 |
| B4 | 0.88 | 0.854 0.820 0.900 | 0.63 | O12 | 0.74 |
| B6 | 0.88 | 0.188 0.180 0.100 | 0.64 | O18 | 0.75 |
| O2 | 0.88 | 0.083 0.240 0.220 | 0.63 | B6 | 0.74 |
| O4 | 0.88 | 0.333 0.000 0.780 | 0.61 | B1 | 1.71 |
| B5 | 0.88 | 0.896 0.840 0.320 | 0.65 | O16 | 0.71 |
| O16 | 0.88 | 0.958 0.940 0.200 | 0.62 | B5 | 1.77 |
| O6 | 0.88 | 0.708 0.000 0.660 | 0.63 | B2 | 1.64 |
| O8 | 0.88 | 0.583 0.720 0.260 | 0.59 | B8 | 1.72 |
| O7 | 0.87 | 0.292 0.220 0.440 | 0.66 | B3 | 1.74 |
| O10 | 0.87 | 0.979 0.100 0.740 | 0.62 | B3 | 1.75 |
| O19 | 0.87 | 0.792 0.220 0.940 | 0.65 | B7 | 1.74 |
| Sb3 | 0.82 | 0.375 0.520 0.620 | 1.36 | B8 | 2.19 |
| Sb4 | 0.80 | 0.375 0.440 0.160 | 1.33 | O11 | 2.16 |
| Sb1 | 0.80 | 0.854 0.540 0.120 | 1.34 | O9 | 2.12 |
| Sb2 | 0.76 | 0.854 0.420 0.660 | 1.31 | O23 | 2.13 |
| Sb5 | 0.73 | 0.479 0.840 0.020 | 1.30 | B1 | 2.11 |
| Lu2 | 0.71 | 0.000 0.020 0.520 | 0.54 | O10 | 1.81 |
| Lu1 | 0.71 | 0.958 0.020 0.020 | 0.55 | O16 | 1.93 |
| Lu3 | 0.71 | 0.500 0.060 0.540 | 0.59 | O4 | 1.89 |

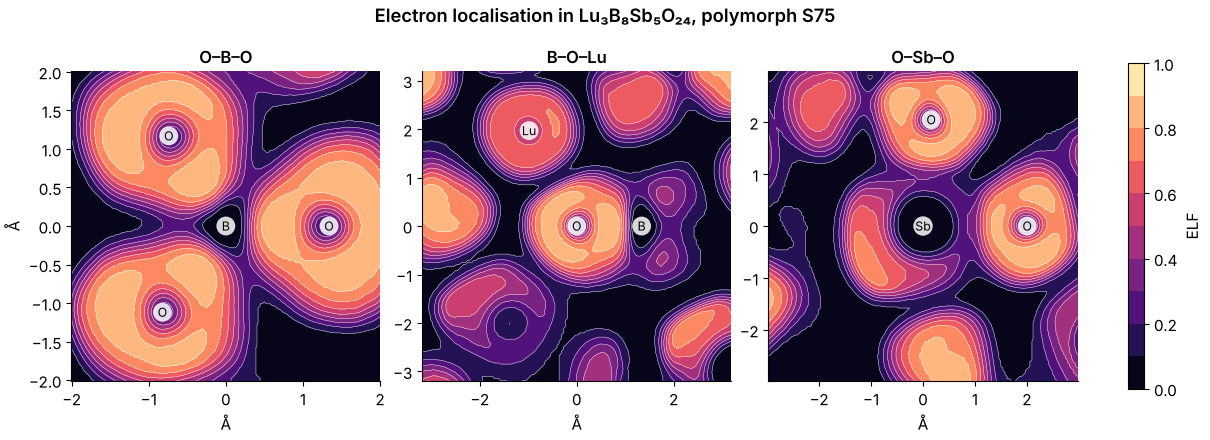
The electron localisation function of the valence electrons in planes through O–B–O, B–O–Lu and O–Sb–O. Atoms within 0.35 Å of a plane are labelled, and values inside their cores mean nothing. Any specks or ragged edges where the density is low are numerical noise.

VASP averages an electron's electrostatic energy in the smooth density over a small sphere round each nucleus. Between atoms of one element, a lower energy tends to bind the core electrons more tightly. It isn't a core level, which also feels exchange and correlation, and the true shape of the atom's own shells inside its sphere. So calculated core levels can split by more or less. These are VASP's values in eV, with the atoms in order of atomic number.

```
 average (electrostatic) potential at core
       1 -29.9552       2 -30.0185       3 -29.7264       4 -30.0642       5 -30.0572
       6 -29.9675       7 -30.0162       8 -29.8883       9-120.3056      10-119.8438
      11-120.3093      12-119.4352      13-120.5263      14-119.6490      15-119.5901
      16-119.9235      17-120.1665      18-119.4956      19-120.3534      20-119.8726
      21-120.2668      22-120.4556      23-120.5654      24-119.5758      25-120.4482
      26-119.8720      27-119.7153      28-120.4793      29-120.4889      30-120.5013
      31-120.4432      32-119.7080      33 -88.4711      34 -88.6032      35 -88.8788
      36 -88.7195      37 -88.5435      38 -37.8863      39 -38.0055      40 -37.7553
```

| Site | Energy at the core (eV) | Below the element's mean (eV) | Madelung potential of the Bader charges (V) | Of the nominal charges (V) |
| --- | --- | --- | --- | --- |
| Lu1 | -37.886 | 0.00 | -23.35 | -31.07 |
| Lu2 | -38.005 | +0.12 | -23.23 | -30.88 |
| Lu3 | -37.755 | -0.13 | -23.63 | -31.38 |
| B1 | -29.955 | -0.01 | -34.54 | -44.36 |
| B2 | -30.018 | +0.06 | -34.73 | -44.83 |
| B3 | -29.726 | -0.24 | -34.41 | -44.30 |
| B4 | -30.064 | +0.10 | -34.46 | -44.47 |
| B5 | -30.057 | +0.10 | -34.85 | -44.94 |
| B6 | -29.968 | +0.01 | -34.64 | -44.60 |
| B7 | -30.016 | +0.05 | -34.48 | -44.39 |
| B8 | -29.888 | -0.07 | -34.22 | -43.80 |
| Sb1 | -88.471 | -0.17 | -21.46 | -30.08 |
| Sb2 | -88.603 | -0.04 | -21.24 | -29.98 |
| Sb3 | -88.879 | +0.24 | -20.37 | -29.15 |
| Sb4 | -88.719 | +0.08 | -20.88 | -29.54 |
| Sb5 | -88.543 | -0.10 | -20.78 | -29.47 |
| O1 | -120.306 | +0.22 | +20.75 | +27.18 |
| O2 | -119.844 | -0.24 | +20.91 | +26.92 |
| O3 | -120.309 | +0.23 | +20.06 | +26.75 |
| O4 | -119.435 | -0.65 | +21.33 | +26.99 |
| O5 | -120.526 | +0.44 | +19.80 | +26.59 |
| O6 | -119.649 | -0.43 | +21.47 | +26.77 |
| O7 | -119.590 | -0.49 | +21.29 | +27.42 |
| O8 | -119.924 | -0.16 | +21.40 | +28.25 |
| O9 | -120.166 | +0.08 | +21.03 | +28.06 |
| O10 | -119.496 | -0.59 | +20.97 | +26.36 |
| O11 | -120.353 | +0.27 | +21.09 | +27.77 |
| O12 | -119.873 | -0.21 | +20.58 | +26.56 |
| O13 | -120.267 | +0.18 | +20.45 | +26.64 |
| O14 | -120.456 | +0.37 | +19.96 | +26.81 |
| O15 | -120.565 | +0.48 | +20.04 | +27.01 |
| O16 | -119.576 | -0.51 | +20.98 | +26.10 |
| O17 | -120.448 | +0.37 | +20.20 | +27.09 |
| O18 | -119.872 | -0.21 | +21.00 | +26.93 |
| O19 | -119.715 | -0.37 | +21.51 | +27.57 |
| O20 | -120.479 | +0.40 | +20.82 | +27.14 |
| O21 | -120.489 | +0.41 | +21.04 | +27.97 |
| O22 | -120.501 | +0.42 | +20.59 | +26.97 |
| O23 | -120.443 | +0.36 | +20.71 | +27.70 |
| O24 | -119.708 | -0.37 | +21.25 | +26.93 |

The Madelung potentials are Ewald sums over point charges at the other nuclei. A higher one binds electrons more tightly, but it leaves out the atom's own charge and the shapes of its neighbours, so it need not follow small shifts. Their energy, E = ½ Σ qV, is -22.40 eV per atom with the Bader charges and -38.66 with the nominal ones.

## Thermal expansion and heat capacity of polymorph S75

The phonons here are calculated in the learned interatomic potential that was used for the structure search.

A harmonic crystal doesn't expand. A real one does because its frequencies change with strain, so that straining it can lower the phonons' free energy at the cost of some elastic energy. Two routes are taken. The first expands to first order about the static structure, which gives every direction. The second finds the least of the free energy over several volumes, which also gives the bulk modulus against temperature, but it keeps the static shape of the cell at each volume. Neither includes the change of frequency that the phonons' own amplitudes bring.

### Polymorph S75

The structure (P1, 40 atoms) was taken from DFT and relaxed again in the learned potential, since phonons need a structure at rest in the forces that are used. Its volume went from 11.762 to 11.766 Å³ per atom, a change of 0.0%, and the furthest that an atom moved within the cell was 0.063 Å. The conventional cell is then a = 8.049, b = 8.216 and c = 8.296 Å, with α = 68.8°, β = 72.4° and γ = 70.0°.

The force constants come from moving each of the 40 atoms of the primitive cell by ±0.02 Å along three axes, in a supercell of 3480 atoms whose shortest repeat is 36.5 Å. On a mesh of 8×8×8 wave vectors, which avoids Γ, the frequencies reach 43.65 THz and average 15.04 THz. The lowest is 0.18 THz, so none on this mesh is imaginary.

The softest interpolated modes were calculated again in supercells that hold their wave vectors, which are given in the conventional cell's reciprocal axes.

| q | Atoms in the supercell | Lowest mode as interpolated (THz) | Calculated directly (THz) |
| --- | --- | --- | --- |
| (−1/23, −1/23, 1/23) | 920 | 0.06i | 0.26 |

The mesh's modes are spread as follows, per atom of the crystal. Each mode is divided among the elements by their shares of its kinetic energy.

| Frequency (THz) | All | B | O | Sb | Lu |
| --- | --- | --- | --- | --- | --- |
| 0.00 to 1.46 | 0.0350 | 0.0015 | 0.0086 | 0.0142 | 0.0106 |
| 1.46 to 2.91 | 0.2245 | 0.0077 | 0.0522 | 0.0932 | 0.0715 |
| 2.91 to 4.37 | 0.2778 | 0.0087 | 0.0772 | 0.1098 | 0.0822 |
| 4.37 to 5.82 | 0.2991 | 0.0154 | 0.1625 | 0.0855 | 0.0357 |
| 5.82 to 7.28 | 0.2655 | 0.0173 | 0.2102 | 0.0270 | 0.0110 |
| 7.28 to 8.73 | 0.2174 | 0.0183 | 0.1813 | 0.0119 | 0.0059 |
| 8.73 to 10.19 | 0.1518 | 0.0146 | 0.1279 | 0.0058 | 0.0034 |
| 10.19 to 11.64 | 0.1245 | 0.0144 | 0.1021 | 0.0057 | 0.0023 |
| 11.64 to 13.10 | 0.0886 | 0.0107 | 0.0704 | 0.0066 | 0.0008 |
| 13.10 to 14.55 | 0.0906 | 0.0120 | 0.0704 | 0.0075 | 0.0007 |
| 14.55 to 16.01 | 0.0252 | 0.0028 | 0.0198 | 0.0026 | 0.0001 |
| 16.01 to 17.46 | 0.1250 | 0.0109 | 0.1134 | 0.0006 | 0.0001 |
| 17.46 to 18.92 | 0.0750 | 0.0071 | 0.0676 | 0.0003 | 0.0001 |
| 18.92 to 20.37 | 0.1192 | 0.0184 | 0.0993 | 0.0014 | 0.0001 |
| 20.37 to 21.83 | 0.1761 | 0.0828 | 0.0918 | 0.0014 | 0.0001 |
| 21.83 to 23.28 | 0.1047 | 0.0624 | 0.0418 | 0.0005 | 0.0001 |
| 27.65 to 29.11 | 0.1750 | 0.0039 | 0.1704 | 0.0006 | 0.0001 |
| 29.11 to 30.56 | 0.0250 | 0.0007 | 0.0242 | 0.0001 | 0.0000 |
| 33.47 to 34.93 | 0.0182 | 0.0134 | 0.0048 | 0.0000 | 0.0000 |
| 34.93 to 36.38 | 0.1001 | 0.0724 | 0.0275 | 0.0001 | 0.0000 |
| 36.38 to 37.84 | 0.0746 | 0.0534 | 0.0211 | 0.0001 | 0.0000 |
| 37.84 to 39.29 | 0.0317 | 0.0232 | 0.0085 | 0.0000 | 0.0000 |
| 39.29 to 40.75 | 0.0732 | 0.0536 | 0.0195 | 0.0001 | 0.0000 |
| 40.75 to 42.20 | 0.0551 | 0.0402 | 0.0148 | 0.0000 | 0.0000 |
| 42.20 to 43.66 | 0.0471 | 0.0342 | 0.0128 | 0.0000 | 0.0000 |

#### Heat capacity and entropy

With x = hν/kT, a mode adds k·x²eˣ/(eˣ − 1)² to the heat capacity, k[x/(eˣ − 1) − ln(1 − e⁻ˣ)] to the entropy, and hν/2 + kT ln(1 − e⁻ˣ) to the free energy. These are averaged over the mesh, and given per atom. The mean square frequency is 367.51 THz², which corresponds to a Debye temperature of (h/k)·√(5⟨ν²⟩/3) = 1188 K.

| T (K) | Free energy (meV) | Energy (meV) | Entropy (k) | Cv (k) | Cv (J/(g K)) |
| --- | --- | --- | --- | --- | --- |
| 0 | 93.28 | 93.28 | 0.0000 | 0.0000 | 0.0000 |
| 30 | 93.24 | 93.39 | 0.0600 | 0.1522 | 0.0316 |
| 40 | 93.16 | 93.57 | 0.1189 | 0.2646 | 0.0549 |
| 50 | 93.03 | 93.85 | 0.1907 | 0.3832 | 0.0795 |
| 75 | 92.40 | 94.99 | 0.4011 | 0.6681 | 0.1385 |
| 100 | 91.29 | 96.70 | 0.6275 | 0.9103 | 0.1887 |
| 125 | 89.70 | 98.88 | 0.8529 | 1.1111 | 0.2304 |
| 150 | 87.62 | 101.46 | 1.0709 | 1.2810 | 0.2656 |
| 200 | 82.11 | 107.61 | 1.4791 | 1.5588 | 0.3232 |
| 250 | 74.93 | 114.82 | 1.8516 | 1.7801 | 0.3691 |
| 300 | 66.20 | 122.89 | 2.1927 | 1.9613 | 0.4066 |
| 350 | 56.07 | 131.67 | 2.5066 | 2.1111 | 0.4377 |
| 400 | 44.64 | 141.04 | 2.7969 | 2.2355 | 0.4635 |
| 450 | 32.00 | 150.91 | 3.0663 | 2.3390 | 0.4849 |
| 500 | 18.24 | 161.18 | 3.3174 | 2.4253 | 0.5028 |
| 600 | −12.35 | 182.68 | 3.7720 | 2.5582 | 0.5304 |
| 700 | −46.62 | 205.16 | 4.1739 | 2.6528 | 0.5500 |
| 800 | −84.16 | 228.33 | 4.5328 | 2.7215 | 0.5642 |
| 900 | −124.64 | 252.01 | 4.8564 | 2.7724 | 0.5748 |
| 1000 | −167.77 | 276.07 | 5.1506 | 2.8111 | 0.5828 |

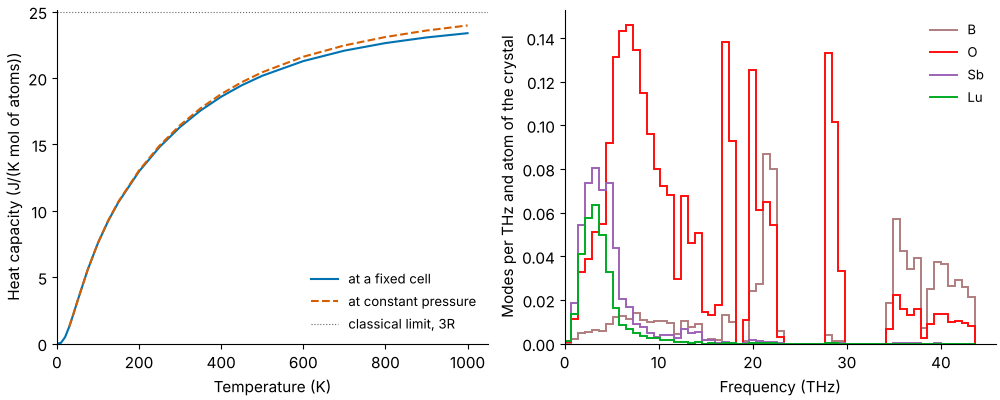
The lattice's heat capacity in S75 (left), and the density of the phonons from which it comes, divided among the elements by their shares of each mode's kinetic energy (right).

#### Stiffness

The cell was strained by ±0.6% in each of the six Voigt directions, with shears as engineering strains, and its atoms were relaxed each time. x, y and z are the Cartesian axes in which the conventional cell's unit vectors are a = (1.000, −0.001, 0.000), b = (0.343, 0.939, −0.002), c = (0.302, 0.276, 0.912). Stresses are in GPa, and positive in tension.

| Strain | xx | yy | zz | yz | xz | xy | Energy (meV/atom) | Largest shift (Å) |
| --- | --- | --- | --- | --- | --- | --- | --- | --- |
| +xx | 0.645 | 0.336 | 0.293 | 0.096 | 0.038 | 0.046 | 0.146 | 0.022 |
| −xx | −0.704 | −0.362 | −0.311 | −0.116 | −0.057 | −0.052 | 0.154 | 0.017 |
| +yy | 0.340 | 0.719 | 0.272 | 0.125 | 0.078 | 0.015 | 0.160 | 0.024 |
| −yy | −0.365 | −0.775 | −0.292 | −0.117 | −0.078 | −0.001 | 0.174 | 0.021 |
| +zz | 0.294 | 0.275 | 1.038 | −0.118 | −0.132 | 0.044 | 0.234 | 0.018 |
| −zz | −0.316 | −0.295 | −1.083 | 0.137 | 0.136 | −0.045 | 0.241 | 0.019 |
| +yz | 0.105 | 0.116 | −0.132 | 0.320 | 0.064 | 0.024 | 0.070 | 0.014 |
| −yz | −0.115 | −0.122 | 0.120 | −0.317 | −0.062 | −0.023 | 0.074 | 0.012 |
| +xz | 0.046 | 0.075 | −0.134 | 0.063 | 0.247 | 0.101 | 0.059 | 0.013 |
| −xz | −0.054 | −0.082 | 0.129 | −0.063 | −0.246 | −0.100 | 0.059 | 0.013 |
| +xy | 0.042 | −0.002 | 0.043 | 0.022 | 0.099 | 0.435 | 0.100 | 0.010 |
| −xy | −0.058 | −0.019 | −0.051 | −0.024 | −0.102 | −0.426 | 0.099 | 0.010 |

Each column of the stiffness is the difference between two such stresses over 0.012. So C₁₁ = (0.645 − (−0.704))/0.012 = 112.5 GPa. Making the matrix symmetric and giving it the relaxed structure's symmetry changes no entry by more than 0.4 GPa.

| C (GPa) | xx | yy | zz | yz | xz | xy |
| --- | --- | --- | --- | --- | --- | --- |
| xx | 112.5 | 58.5 | 50.6 | 18.0 | 8.1 | 8.2 |
| yy | 58.5 | 124.4 | 47.2 | 20.0 | 13.0 | 1.4 |
| zz | 50.6 | 47.2 | 176.8 | −21.2 | −22.1 | 7.6 |
| yz | 18.0 | 20.0 | −21.2 | 53.0 | 10.5 | 3.9 |
| xz | 8.1 | 13.0 | −22.1 | 10.5 | 41.1 | 16.8 |
| xy | 8.2 | 1.4 | 7.6 | 3.9 | 16.8 | 71.7 |

Its least eigenvalue is 25.6 GPa, so it resists every strain. Its inverse is the compliance S, and one over the sum of S's upper left nine entries is the static bulk modulus under even pressure, 76.6 GPa.

#### Grüneisen parameters

The force constants were calculated again in each of the twelve strained cells. A mode with eigenvector e and angular frequency ω then has γᵢ = −⟨e|∂D/∂εᵢ|e⟩/(2ω²) = −∂ln ω/∂εᵢ, where D is the dynamical matrix, and its volume parameter is the mean of γ along x, y and z. The optical modes at Γ are these. Modes within 0.005 THz share their mean. No separate long-range electric term is added to the phonons, so the splitting of longitudinal from transverse optical modes is missing at Γ and rough near it.

| Mode | THz | Mostly | γ xx | γ yy | γ zz | γ volume |
| --- | --- | --- | --- | --- | --- | --- |
| 4 | 1.26 | Sb 53% | 34.68 | 15.64 | 6.58 | 18.97 |
| 5 | 2.11 | Sb 47% | 0.56 | 2.44 | 1.19 | 1.40 |
| 6 | 2.23 | Lu 40% | 1.53 | 2.72 | 3.59 | 2.61 |
| 7 | 2.35 | Sb 48% | 1.68 | 2.75 | 0.28 | 1.57 |
| 8 | 2.51 | Lu 40% | 0.73 | 1.20 | 2.20 | 1.38 |
| 9 | 2.61 | Sb 41% | 3.03 | 0.17 | 2.11 | 1.77 |
| 10 | 2.80 | Sb 58% | 0.76 | 1.08 | 0.61 | 0.82 |
| 11 | 2.90 | Lu 47% | 0.89 | 0.48 | 0.09 | 0.49 |
| 12 | 3.14 | Sb 51% | 1.01 | 1.45 | 1.36 | 1.27 |
| 13 | 3.16 | Lu 46% | 0.99 | 0.74 | 2.68 | 1.47 |
| 14 | 3.32 | Lu 48% | 1.33 | 0.29 | 0.24 | 0.62 |
| 15 | 3.35 | O 46% | 0.38 | 2.11 | 0.06 | 0.85 |
| 16 | 3.48 | Sb 42% | 1.24 | 0.94 | 0.94 | 1.04 |
| 17 | 3.62 | O 40% | 1.31 | 2.13 | 1.40 | 1.61 |
| 18 | 3.73 | Sb 48% | 1.86 | 1.97 | 0.49 | 1.44 |
| 19 | 3.87 | O 37% | 1.23 | 0.68 | −0.17 | 0.58 |
| 20 | 4.00 | Sb 52% | 2.28 | 1.40 | 0.81 | 1.49 |
| 21 | 4.17 | Sb 36% | 1.25 | 1.09 | 0.61 | 0.98 |
| 22 | 4.36 | O 53% | 0.53 | 0.36 | 0.61 | 0.50 |
| 23 | 4.48 | Sb 39% | 1.30 | 1.42 | 0.71 | 1.14 |
| 24 | 4.61 | O 42% | 0.54 | 1.16 | 0.77 | 0.83 |
| 25 | 4.80 | O 51% | 1.02 | 0.45 | 0.36 | 0.61 |
| 26 | 4.82 | Sb 42% | 0.64 | 0.24 | 1.16 | 0.68 |
| 27 | 4.96 | O 61% | 1.32 | 1.26 | 0.43 | 1.00 |
| 28 | 5.06 | Sb 47% | 0.63 | 0.79 | 0.63 | 0.68 |
| 29 | 5.23 | O 50% | 0.93 | 1.10 | 0.71 | 0.91 |
| 30 | 5.35 | O 64% | 0.22 | 0.35 | 0.42 | 0.33 |
| 31 | 5.48 | O 68% | 0.91 | 0.81 | 1.31 | 1.01 |
| 32 | 5.59 | O 67% | 0.88 | 0.48 | 0.54 | 0.63 |
| 33 | 5.67 | O 61% | 1.38 | 1.73 | 0.94 | 1.35 |
| 34 | 5.77 | O 77% | 0.66 | 0.15 | 1.22 | 0.68 |
| 35 | 5.92 | O 72% | 0.85 | 0.64 | 1.01 | 0.84 |
| 36 | 6.13 | O 73% | 0.57 | 1.25 | 0.59 | 0.80 |
| 37 | 6.29 | O 81% | 0.66 | 0.28 | 1.10 | 0.68 |
| 38 | 6.30 | O 83% | 1.03 | 1.12 | 0.97 | 1.04 |
| 39 | 6.32 | O 74% | 1.60 | 0.81 | 0.66 | 1.02 |
| 40 | 6.63 | O 84% | 0.73 | −0.49 | 0.52 | 0.25 |
| 41 | 6.70 | O 74% | 0.69 | 0.63 | 0.79 | 0.70 |
| 42 | 7.01 | O 77% | 0.89 | 1.03 | 0.86 | 0.92 |
| 43 | 7.10 | O 82% | 1.44 | 1.12 | 0.62 | 1.06 |
| 44 | 7.13 | O 83% | 1.05 | 0.74 | 2.47 | 1.42 |
| 45 | 7.22 | O 88% | 0.44 | 0.60 | 0.06 | 0.37 |
| 46 | 7.46 | O 80% | 0.95 | 0.85 | 0.51 | 0.77 |
| 47 | 7.68 | O 82% | 0.88 | 1.14 | 1.33 | 1.12 |
| 48 | 7.75 | O 83% | 0.69 | 1.18 | 0.83 | 0.90 |
| 49 | 7.97 | O 81% | 0.99 | 1.06 | 1.34 | 1.13 |
| 50 | 8.04 | O 88% | 0.32 | 0.66 | 1.27 | 0.75 |
| 51 | 8.11 | O 81% | 0.88 | 0.99 | 0.58 | 0.82 |
| 52 | 8.20 | O 81% | 0.87 | 0.99 | 1.21 | 1.02 |
| 53 | 8.39 | O 81% | 0.72 | 0.65 | 0.66 | 0.68 |
| 54 | 8.60 | O 85% | 1.14 | 0.91 | 0.69 | 0.92 |
| 55 | 8.88 | O 87% | 1.23 | 1.04 | 0.66 | 0.98 |
| 56 | 9.37 | O 89% | 1.48 | 0.92 | 1.38 | 1.26 |
| 57 | 9.44 | O 87% | 1.09 | 0.59 | 0.97 | 0.88 |
| 58 | 9.89 | O 83% | 1.57 | 1.25 | 1.22 | 1.35 |
| 59 | 10.11 | O 87% | 2.39 | 1.04 | 0.78 | 1.40 |
| 60 | 10.24 | O 81% | 1.10 | 0.50 | 1.41 | 1.00 |
| 61 | 10.60 | O 83% | 0.83 | 0.75 | 0.23 | 0.60 |
| 62 | 10.74 | O 81% | 0.64 | 0.48 | 0.83 | 0.65 |
| 63 | 11.19 | O 84% | 0.03 | 1.09 | 0.20 | 0.44 |
| 64 | 11.37 | O 81% | 0.81 | 0.53 | 0.89 | 0.74 |
| 65 | 11.97 | O 83% | 0.85 | 0.58 | 0.60 | 0.68 |
| 66 | 12.37 | O 81% | 0.33 | 0.65 | 0.86 | 0.61 |
| 67 | 12.61 | O 80% | 0.92 | 0.71 | 0.50 | 0.71 |
| 68 | 12.92 | O 82% | 0.50 | 0.35 | 0.33 | 0.39 |
| 69 | 13.50 | O 79% | 0.37 | 0.54 | 0.36 | 0.42 |
| 70 | 14.12 | O 78% | −0.39 | 0.17 | 0.66 | 0.15 |
| 71 | 14.39 | O 77% | −0.04 | 0.20 | 0.63 | 0.26 |
| 72 | 15.23 | O 80% | −0.68 | −0.49 | 0.68 | −0.16 |
| 73 | 16.72 | O 90% | 0.00 | 0.06 | 0.01 | 0.02 |
| 74 | 16.92 | O 92% | 0.14 | 0.14 | 0.14 | 0.14 |
| 75 | 17.06 | O 92% | −0.03 | 0.14 | 0.20 | 0.11 |
| 76 | 17.18 | O 89% | −0.01 | −0.08 | 0.17 | 0.03 |
| 77 | 17.27 | O 90% | −0.07 | −0.04 | 0.10 | 0.00 |
| 78 | 17.59 | O 90% | 0.15 | −0.08 | 0.32 | 0.13 |
| 79 | 17.85 | O 90% | 0.16 | −0.01 | 0.16 | 0.10 |
| 80 | 17.87 | O 89% | 0.05 | 0.01 | 0.19 | 0.08 |
| 81 | 19.68 | O 90% | 0.18 | 0.36 | 0.36 | 0.30 |
| 82 | 19.76 | O 89% | 0.17 | 0.24 | 0.56 | 0.32 |
| 83 | 19.95 | O 88% | 0.09 | 0.14 | 0.56 | 0.26 |
| 84 | 20.12 | O 77% | 0.11 | 0.26 | 0.32 | 0.23 |
| 85 | 20.32 | O 80% | 0.01 | 0.13 | 0.35 | 0.16 |
| 86 | 20.48 | O 64% | 0.16 | 0.22 | 0.28 | 0.22 |
| 87 | 20.80 | O 63% | 0.19 | 0.31 | 0.21 | 0.24 |
| 88 | 21.06 | B 57% | 0.12 | 0.14 | 0.14 | 0.13 |
| 89 | 21.23 | O 64% | 0.17 | 0.18 | 0.09 | 0.15 |
| 90 | 21.35 | B 71% | 0.07 | −0.06 | 0.02 | 0.01 |
| 91 | 21.55 | B 62% | −0.02 | 0.04 | 0.09 | 0.03 |
| 92 | 21.72 | B 61% | −0.01 | 0.09 | 0.20 | 0.09 |
| 93 | 21.90 | B 61% | 0.00 | −0.03 | 0.12 | 0.03 |
| 94 | 22.12 | B 52% | 0.05 | 0.03 | 0.17 | 0.08 |
| 95 | 22.16 | B 53% | 0.01 | 0.17 | 0.13 | 0.10 |
| 96 | 22.35 | B 70% | −0.02 | 0.13 | 0.03 | 0.05 |
| 97 | 27.93 | O 97% | 0.22 | 0.35 | 0.47 | 0.35 |
| 98 | 27.96 | O 95% | 0.34 | 0.39 | 0.45 | 0.39 |
| 99 | 28.28 | O 97% | 0.22 | 0.32 | 0.51 | 0.35 |
| 100 | 28.29 | O 97% | 0.31 | 0.43 | 0.18 | 0.31 |
| 101 | 28.42 | O 98% | 0.33 | 0.24 | 0.47 | 0.34 |
| 102 | 28.91 | O 98% | −0.10 | −0.08 | 0.34 | 0.05 |
| 103 | 28.94 | O 98% | 0.25 | 0.21 | 0.31 | 0.26 |
| 104 | 29.27 | O 97% | 0.33 | 0.21 | 0.01 | 0.19 |
| 105 | 34.51 | B 74% | 0.47 | 0.50 | 0.66 | 0.54 |
| 106 | 35.07 | B 70% | 0.50 | 0.49 | 0.61 | 0.53 |
| 107 | 35.37 | B 74% | 0.34 | 0.39 | 0.51 | 0.42 |
| 108 | 35.57 | B 72% | 0.39 | 0.49 | 0.50 | 0.46 |
| 109 | 36.21 | B 72% | 0.30 | 0.68 | 0.42 | 0.47 |
| 110 | 36.60 | B 71% | 0.35 | 0.37 | 0.33 | 0.35 |
| 111 | 36.88 | B 73% | 0.18 | 0.30 | 0.44 | 0.31 |
| 112 | 37.75 | B 71% | 0.23 | 0.53 | 0.39 | 0.38 |
| 113 | 38.89 | B 74% | 0.35 | 0.22 | 0.17 | 0.25 |
| 114 | 39.43 | B 74% | 0.14 | 0.19 | 0.23 | 0.19 |
| 115 | 40.04 | B 73% | 0.18 | 0.25 | 0.31 | 0.25 |
| 116 | 40.32 | B 73% | 0.02 | 0.19 | 0.15 | 0.12 |
| 117 | 40.92 | B 73% | 0.06 | 0.04 | 0.23 | 0.11 |
| 118 | 41.77 | B 74% | 0.21 | 0.15 | 0.25 | 0.20 |
| 119 | 42.22 | B 73% | 0.20 | 0.23 | 0.32 | 0.25 |
| 120 | 42.75 | B 73% | 0.15 | −0.09 | 0.28 | 0.11 |

Over the whole mesh, with the branches numbered by frequency at each wave vector:

| Branch | Range (THz) | Mean γ | Its standard deviation | Heat capacity at 300 K (k) | Mostly |
| --- | --- | --- | --- | --- | --- |
| 1 | 0.18 to 1.53 | 4.80 | 4.43 | 0.997 | Sb 41% |
| 2 | 0.38 to 1.76 | 2.51 | 2.08 | 0.995 | Sb 38% |
| 3 | 0.67 to 1.98 | 2.91 | 2.18 | 0.994 | Sb 40% |
| 4 | 1.34 to 2.10 | 2.31 | 1.81 | 0.993 | Sb 41% |
| 5 | 1.91 to 2.26 | 1.73 | 0.72 | 0.991 | Sb 42% |
| 6 | 2.08 to 2.38 | 1.56 | 0.54 | 0.990 | Sb 44% |
| 7 | 2.21 to 2.53 | 1.51 | 0.39 | 0.988 | Sb 44% |
| 8 | 2.34 to 2.63 | 1.21 | 0.39 | 0.987 | Sb 42% |
| 9 | 2.49 to 2.76 | 1.11 | 0.37 | 0.985 | Sb 40% |
| 10 | 2.68 to 2.92 | 1.23 | 0.32 | 0.983 | Sb 42% |
| 11 | 2.80 to 3.03 | 1.19 | 0.35 | 0.982 | Sb 42% |
| 12 | 2.87 to 3.18 | 1.12 | 0.28 | 0.981 | Sb 43% |
| 13 | 3.01 to 3.26 | 1.13 | 0.26 | 0.979 | Sb 42% |
| 14 | 3.15 to 3.40 | 1.13 | 0.33 | 0.978 | Sb 40% |
| 15 | 3.31 to 3.51 | 1.03 | 0.27 | 0.976 | Sb 36% |
| 16 | 3.42 to 3.70 | 1.09 | 0.23 | 0.974 | Sb 39% |
| 17 | 3.52 to 3.80 | 1.22 | 0.26 | 0.972 | Sb 40% |
| 18 | 3.67 to 3.90 | 1.21 | 0.31 | 0.970 | Sb 43% |
| 19 | 3.77 to 4.01 | 1.29 | 0.25 | 0.968 | Sb 40% |
| 20 | 3.90 to 4.15 | 1.29 | 0.21 | 0.966 | Sb 37% |
| 21 | 4.05 to 4.33 | 1.20 | 0.22 | 0.964 | Sb 36% |
| 22 | 4.21 to 4.49 | 0.86 | 0.20 | 0.960 | O 39% |
| 23 | 4.33 to 4.61 | 0.92 | 0.24 | 0.958 | O 40% |
| 24 | 4.51 to 4.75 | 0.87 | 0.20 | 0.955 | O 46% |
| 25 | 4.62 to 4.86 | 0.89 | 0.20 | 0.953 | O 45% |
| 26 | 4.75 to 4.96 | 0.76 | 0.18 | 0.951 | O 42% |
| 27 | 4.87 to 5.11 | 0.84 | 0.17 | 0.949 | O 47% |
| 28 | 4.99 to 5.19 | 0.82 | 0.17 | 0.947 | O 52% |
| 29 | 5.10 to 5.33 | 0.86 | 0.18 | 0.944 | O 56% |
| 30 | 5.22 to 5.46 | 0.83 | 0.19 | 0.942 | O 62% |
| 31 | 5.33 to 5.58 | 0.72 | 0.20 | 0.939 | O 65% |
| 32 | 5.45 to 5.69 | 0.63 | 0.22 | 0.936 | O 68% |
| 33 | 5.58 to 5.80 | 0.64 | 0.23 | 0.934 | O 73% |
| 34 | 5.69 to 5.94 | 0.55 | 0.21 | 0.931 | O 75% |
| 35 | 5.83 to 6.10 | 0.68 | 0.14 | 0.927 | O 77% |
| 36 | 6.02 to 6.25 | 0.79 | 0.13 | 0.923 | O 77% |
| 37 | 6.10 to 6.40 | 0.73 | 0.15 | 0.920 | O 77% |
| 38 | 6.29 to 6.48 | 0.71 | 0.15 | 0.917 | O 79% |
| 39 | 6.39 to 6.67 | 0.74 | 0.17 | 0.914 | O 80% |
| 40 | 6.52 to 6.79 | 0.75 | 0.17 | 0.911 | O 80% |
| 41 | 6.66 to 6.97 | 0.69 | 0.24 | 0.907 | O 80% |
| 42 | 6.81 to 7.06 | 0.79 | 0.20 | 0.903 | O 80% |
| 43 | 6.95 to 7.19 | 0.81 | 0.21 | 0.899 | O 81% |
| 44 | 7.12 to 7.30 | 0.83 | 0.16 | 0.896 | O 83% |
| 45 | 7.22 to 7.48 | 0.97 | 0.23 | 0.893 | O 83% |
| 46 | 7.39 to 7.62 | 0.97 | 0.21 | 0.888 | O 83% |
| 47 | 7.56 to 7.79 | 0.92 | 0.13 | 0.883 | O 83% |
| 48 | 7.70 to 7.94 | 0.98 | 0.12 | 0.879 | O 83% |
| 49 | 7.83 to 8.09 | 0.95 | 0.15 | 0.875 | O 84% |
| 50 | 7.99 to 8.17 | 0.87 | 0.15 | 0.871 | O 85% |
| 51 | 8.14 to 8.36 | 0.91 | 0.12 | 0.867 | O 85% |
| 52 | 8.23 to 8.64 | 0.91 | 0.12 | 0.862 | O 83% |
| 53 | 8.39 to 8.85 | 0.98 | 0.11 | 0.855 | O 82% |
| 54 | 8.60 to 9.21 | 0.97 | 0.12 | 0.846 | O 82% |
| 55 | 8.87 to 9.39 | 1.02 | 0.21 | 0.838 | O 85% |
| 56 | 9.25 to 9.63 | 1.13 | 0.13 | 0.832 | O 88% |
| 57 | 9.39 to 9.85 | 1.14 | 0.14 | 0.825 | O 83% |
| 58 | 9.66 to 10.05 | 1.20 | 0.15 | 0.817 | O 84% |
| 59 | 9.96 to 10.27 | 1.21 | 0.20 | 0.807 | O 84% |
| 60 | 10.17 to 10.52 | 1.14 | 0.26 | 0.800 | O 83% |
| 61 | 10.47 to 10.77 | 0.67 | 0.10 | 0.790 | O 81% |
| 62 | 10.71 to 11.15 | 0.61 | 0.12 | 0.779 | O 82% |
| 63 | 10.94 to 11.37 | 0.61 | 0.10 | 0.771 | O 82% |
| 64 | 11.24 to 11.93 | 0.63 | 0.08 | 0.760 | O 81% |
| 65 | 11.98 to 12.46 | 0.72 | 0.11 | 0.733 | O 80% |
| 66 | 12.23 to 12.72 | 0.67 | 0.08 | 0.723 | O 80% |
| 67 | 12.60 to 12.88 | 0.76 | 0.07 | 0.716 | O 79% |
| 68 | 12.89 to 13.36 | 0.41 | 0.05 | 0.701 | O 79% |
| 69 | 13.45 to 13.91 | 0.36 | 0.06 | 0.682 | O 79% |
| 70 | 13.64 to 14.26 | 0.21 | 0.11 | 0.671 | O 77% |
| 71 | 14.13 to 14.56 | 0.17 | 0.08 | 0.656 | O 76% |
| 72 | 15.01 to 15.57 | −0.22 | 0.07 | 0.622 | O 79% |
| 73 | 16.69 to 16.79 | 0.03 | 0.01 | 0.568 | O 91% |
| 74 | 16.83 to 16.94 | 0.17 | 0.01 | 0.563 | O 91% |
| 75 | 17.06 to 17.13 | 0.14 | 0.02 | 0.555 | O 92% |
| 76 | 17.17 to 17.29 | −0.03 | 0.03 | 0.550 | O 90% |
| 77 | 17.24 to 17.45 | 0.02 | 0.04 | 0.547 | O 90% |
| 78 | 17.54 to 17.63 | 0.12 | 0.01 | 0.538 | O 90% |
| 79 | 17.62 to 17.85 | 0.08 | 0.02 | 0.532 | O 90% |
| 80 | 17.76 to 17.91 | 0.10 | 0.02 | 0.528 | O 90% |
| 81 | 19.52 to 19.78 | 0.28 | 0.05 | 0.465 | O 90% |
| 82 | 19.73 to 19.92 | 0.27 | 0.05 | 0.460 | O 88% |
| 83 | 19.88 to 20.10 | 0.26 | 0.04 | 0.454 | O 86% |
| 84 | 20.09 to 20.27 | 0.22 | 0.04 | 0.448 | O 79% |
| 85 | 20.27 to 20.45 | 0.18 | 0.02 | 0.442 | O 70% |
| 86 | 20.48 to 20.73 | 0.24 | 0.03 | 0.434 | O 71% |
| 87 | 20.74 to 20.95 | 0.35 | 0.04 | 0.426 | O 75% |
| 88 | 21.04 to 21.15 | 0.15 | 0.02 | 0.418 | B 57% |
| 89 | 21.22 to 21.38 | 0.08 | 0.03 | 0.412 | O 50% |
| 90 | 21.36 to 21.58 | 0.05 | 0.02 | 0.405 | B 64% |
| 91 | 21.51 to 21.77 | 0.09 | 0.03 | 0.401 | B 53% |
| 92 | 21.71 to 21.90 | 0.07 | 0.02 | 0.396 | B 62% |
| 93 | 21.85 to 22.03 | 0.09 | 0.03 | 0.391 | B 53% |
| 94 | 22.02 to 22.17 | 0.05 | 0.03 | 0.386 | B 61% |
| 95 | 22.13 to 22.36 | 0.07 | 0.03 | 0.383 | B 60% |
| 96 | 22.36 to 22.88 | 0.10 | 0.02 | 0.374 | B 63% |
| 97 | 27.93 to 27.96 | 0.33 | 0.02 | 0.234 | O 98% |
| 98 | 27.96 to 28.00 | 0.40 | 0.01 | 0.233 | O 95% |
| 99 | 28.23 to 28.29 | 0.35 | 0.01 | 0.227 | O 97% |
| 100 | 28.29 to 28.37 | 0.33 | 0.01 | 0.226 | O 97% |
| 101 | 28.40 to 28.48 | 0.34 | 0.00 | 0.223 | O 98% |
| 102 | 28.83 to 28.91 | 0.07 | 0.01 | 0.215 | O 98% |
| 103 | 28.94 to 29.00 | 0.23 | 0.02 | 0.213 | O 98% |
| 104 | 29.27 to 29.33 | 0.18 | 0.00 | 0.206 | O 97% |
| 105 | 34.55 to 35.09 | 0.54 | 0.01 | 0.119 | B 73% |
| 106 | 35.02 to 35.29 | 0.52 | 0.01 | 0.115 | B 71% |
| 107 | 35.35 to 35.81 | 0.42 | 0.03 | 0.110 | B 73% |
| 108 | 35.53 to 36.15 | 0.45 | 0.03 | 0.108 | B 73% |
| 109 | 36.16 to 36.64 | 0.41 | 0.07 | 0.102 | B 72% |
| 110 | 36.47 to 37.08 | 0.37 | 0.03 | 0.097 | B 72% |
| 111 | 36.88 to 37.77 | 0.34 | 0.05 | 0.091 | B 71% |
| 112 | 37.35 to 38.25 | 0.34 | 0.04 | 0.087 | B 71% |
| 113 | 38.77 to 39.32 | 0.27 | 0.03 | 0.076 | B 74% |
| 114 | 39.40 to 39.96 | 0.19 | 0.03 | 0.071 | B 73% |
| 115 | 39.74 to 40.22 | 0.16 | 0.02 | 0.068 | B 74% |
| 116 | 40.22 to 40.96 | 0.21 | 0.03 | 0.065 | B 73% |
| 117 | 40.95 to 41.54 | 0.12 | 0.03 | 0.060 | B 72% |
| 118 | 41.79 to 42.23 | 0.24 | 0.03 | 0.055 | B 74% |
| 119 | 41.97 to 42.87 | 0.20 | 0.03 | 0.052 | B 73% |
| 120 | 42.76 to 43.65 | 0.14 | 0.02 | 0.048 | B 72% |

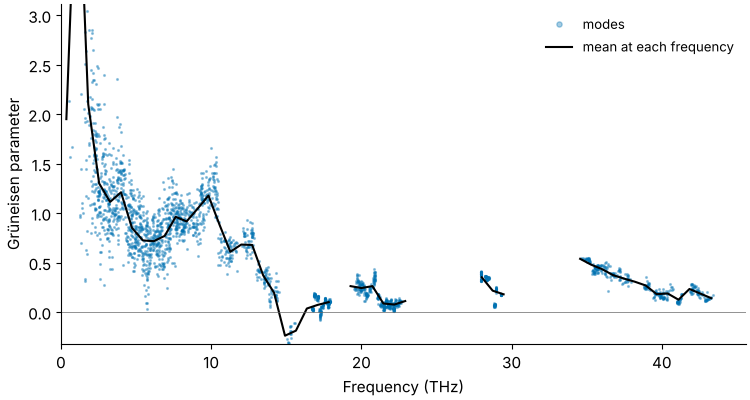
The volume Grüneisen parameters of 2,500 modes of S75 picked at random from the mesh, of which 24 lie outside the plot. A positive one softens as the crystal swells. Modes with a negative one hold 1.7% of the heat capacity at 300 K.

#### Expansion to first order

Warming at a fixed cell builds up a thermal pressure, positive in compression, whose slope with temperature is Σ c·γᵢ/V over the modes, where c is a mode's heat capacity. Letting the cell yield turns that into α = S·Σ c·γ/V. At 300 K, Cv = 1.9613 k per atom and V = 11.766 Å³ per atom, so Cv/V = 2.3015 MPa/K.

| Direction | γ, weighted by heat capacity | Thermal pressure's slope (MPa/K) | α (10⁻⁶/K) |
| --- | --- | --- | --- |
| xx | 1.038 | 2.390 | 16.68 |
| yy | 0.898 | 2.066 | 8.12 |
| zz | 0.748 | 1.722 | 2.88 |
| yz | 0.114 | 0.262 | −1.96 |
| xz | 0.001 | 0.003 | −0.34 |
| xy | −0.192 | −0.441 | −8.34 |

The first three add up to a volume coefficient of 27.7×10⁻⁶/K, and the shears are engineering strains. The tensor's principal values are 2.6, 6.7, 18.4×10⁻⁶/K. Zero-point motion alone swells the static cell by 0.61% in volume. The heat capacity at constant pressure adds T·V·α·C·α, which is 0.0166 k per atom at 300 K.

| T (K) | γ = αBV/Cv | α along a (10⁻⁶/K) | along b | along c | α volume | Volume over the static one (%) | Cp (J/(K mol of atoms)) |
| --- | --- | --- | --- | --- | --- | --- | --- |
| 30 | 2.288 | 5.01 | 0.20 | 0.32 | 5.34 | 0.617 | 1.266 |
| 40 | 1.921 | 6.63 | 0.76 | 0.47 | 7.79 | 0.623 | 2.202 |
| 50 | 1.702 | 7.93 | 1.36 | 0.60 | 10.00 | 0.632 | 3.190 |
| 75 | 1.424 | 10.45 | 2.66 | 0.96 | 14.59 | 0.663 | 5.566 |
| 100 | 1.294 | 12.28 | 3.63 | 1.34 | 18.05 | 0.704 | 7.590 |
| 125 | 1.211 | 13.60 | 4.33 | 1.71 | 20.61 | 0.753 | 9.272 |
| 150 | 1.147 | 14.53 | 4.85 | 2.04 | 22.51 | 0.807 | 10.698 |
| 200 | 1.048 | 15.68 | 5.58 | 2.57 | 25.03 | 0.926 | 13.037 |
| 250 | 0.975 | 16.31 | 6.07 | 2.96 | 26.60 | 1.055 | 14.908 |
| 300 | 0.921 | 16.69 | 6.44 | 3.25 | 27.68 | 1.191 | 16.444 |
| 350 | 0.880 | 16.94 | 6.74 | 3.48 | 28.47 | 1.332 | 17.721 |
| 400 | 0.849 | 17.13 | 6.98 | 3.66 | 29.09 | 1.476 | 18.787 |
| 450 | 0.825 | 17.26 | 7.19 | 3.80 | 29.58 | 1.622 | 19.680 |
| 500 | 0.806 | 17.37 | 7.36 | 3.92 | 29.97 | 1.771 | 20.430 |
| 600 | 0.779 | 17.52 | 7.62 | 4.09 | 30.56 | 2.074 | 21.599 |
| 700 | 0.762 | 17.62 | 7.81 | 4.21 | 30.97 | 2.382 | 22.449 |
| 800 | 0.749 | 17.69 | 7.95 | 4.29 | 31.26 | 2.693 | 23.084 |
| 900 | 0.741 | 17.74 | 8.05 | 4.35 | 31.47 | 3.007 | 23.571 |
| 1000 | 0.734 | 17.78 | 8.13 | 4.40 | 31.63 | 3.322 | 23.956 |

Under 30 K the mesh is too coarse for the few modes that count.

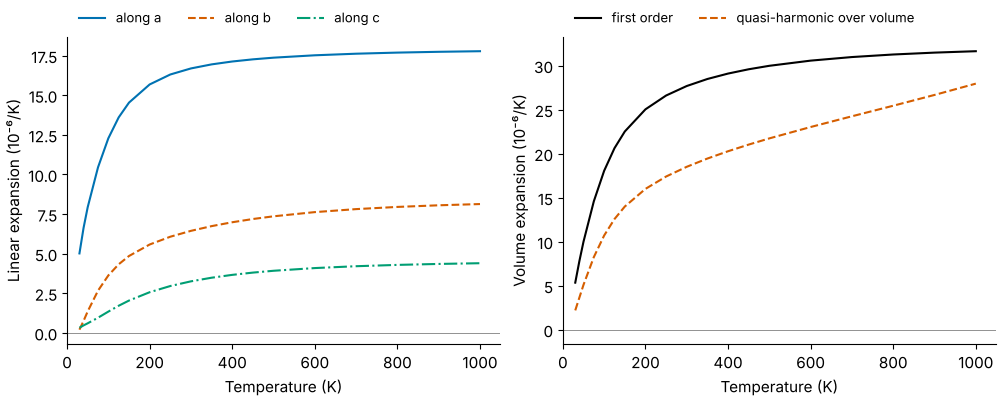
The coefficients of thermal expansion of S75, along the conventional cell's axes to first order (left) and of its volume (right). The quasi-harmonic curve ends where its least free energy leaves the volumes in the fit, or at 1,000 K.

#### The quasi-harmonic approximation over volume

At each of these volumes the cell's shape and the atoms were relaxed in the static potential, and the phonons were calculated again. Energies are in meV per atom, the static one being measured from the static minimum.

| Change (%) | Volume (Å³/atom) | Static energy | Static pressure (GPa) | Lowest mode (THz) | Mean (THz) | Phonons' free energy at 0 K | 300 K | 600 K | 900 K | In the fit |
| --- | --- | --- | --- | --- | --- | --- | --- | --- | --- | --- |
| −3.5 | 11.354 | 3.79 | 3.075 | 0.20 | 15.244 | 94.57 | 68.47 | −8.49 | −119.09 | no |
| −2.0 | 11.530 | 1.20 | 1.666 | 0.21 | 15.151 | 93.99 | 67.49 | −10.15 | −121.47 | no |
| −1.0 | 11.648 | 0.29 | 0.805 | 0.20 | 15.095 | 93.64 | 66.89 | −11.16 | −122.91 | no |
| 0.0 | 11.766 | 0.00 | 0.000 | 0.18 | 15.037 | 93.28 | 66.20 | −12.35 | −124.64 | yes |
| 1.0 | 11.883 | 0.27 | −0.731 | 0.18 | 14.987 | 92.97 | 65.60 | −13.40 | −126.16 | yes |
| 2.0 | 12.001 | 1.05 | −1.344 | 0.17 | 14.954 | 92.77 | 65.21 | −14.06 | −127.12 | yes |
| 3.5 | 12.177 | 2.97 | −2.131 | 0.19 | 14.914 | 92.52 | 64.79 | −14.77 | −128.14 | yes |
| 5.0 | 12.354 | 5.69 | −2.782 | 0.15 | 14.861 | 92.19 | 64.01 | −16.20 | −130.22 | yes |
| 7.0 | 12.589 | 10.34 | −3.541 | 0.14 | 14.811 | 91.88 | 63.30 | −17.47 | −132.08 | yes |
| 9.5 | 12.883 | 17.57 | −4.284 | 0.09 | 14.748 | 91.49 | 62.17 | −19.58 | −135.21 | yes |

Modes that are imaginary or under 0.1 THz are left out of the sums, and take their entropy with them. So the fit uses the longest run of volumes round the static one in which a real lowest mode keeps a third of its frequency, the share that is left out changes by under 0.05%, the cell relaxed, and the results lie on smooth curves.

The static energy is fitted by a third-order Birch–Murnaghan curve, which gives the calculated pressures within 0.08 GPa, and the phonons' free energy by a parabola, which misses it at 300 K by at most 0.107 meV per atom. Their sum F is least at the equilibrium volume. There B = V·∂²F/∂V², α = (∂s/∂V)/B with s the entropy, and Cp = Cv + T·V·B·α².

| T (K) | Volume (Å³/atom) | B (GPa) | α volume (10⁻⁶/K) | The same to first order | Cp (J/(K mol of atoms)) |
| --- | --- | --- | --- | --- | --- |
| 0 | 11.8075 | 68.3 | 0.0 | 0.0 | 0.000 |
| 50 | 11.8086 | 68.2 | 5.1 | 10.0 | 3.205 |
| 75 | 11.8106 | 67.9 | 8.2 | 14.6 | 5.577 |
| 100 | 11.8134 | 67.6 | 10.7 | 18.0 | 7.596 |
| 125 | 11.8167 | 67.3 | 12.6 | 20.6 | 9.269 |
| 150 | 11.8206 | 66.9 | 14.0 | 22.5 | 10.685 |
| 200 | 11.8296 | 66.2 | 16.0 | 25.0 | 13.003 |
| 250 | 11.8396 | 65.4 | 17.4 | 26.6 | 14.854 |
| 300 | 11.8502 | 64.6 | 18.5 | 27.7 | 16.371 |
| 350 | 11.8614 | 63.8 | 19.4 | 28.5 | 17.630 |
| 400 | 11.8732 | 63.0 | 20.3 | 29.1 | 18.678 |
| 450 | 11.8854 | 62.2 | 21.0 | 29.6 | 19.553 |
| 500 | 11.8983 | 61.4 | 21.7 | 30.0 | 20.286 |
| 600 | 11.9248 | 59.7 | 23.0 | 30.6 | 21.423 |
| 700 | 11.9531 | 58.0 | 24.2 | 31.0 | 22.244 |
| 800 | 11.9827 | 56.2 | 25.4 | 31.3 | 22.853 |
| 900 | 12.0140 | 54.5 | 26.7 | 31.5 | 23.318 |
| 1000 | 12.0470 | 52.6 | 27.9 | 31.6 | 23.684 |

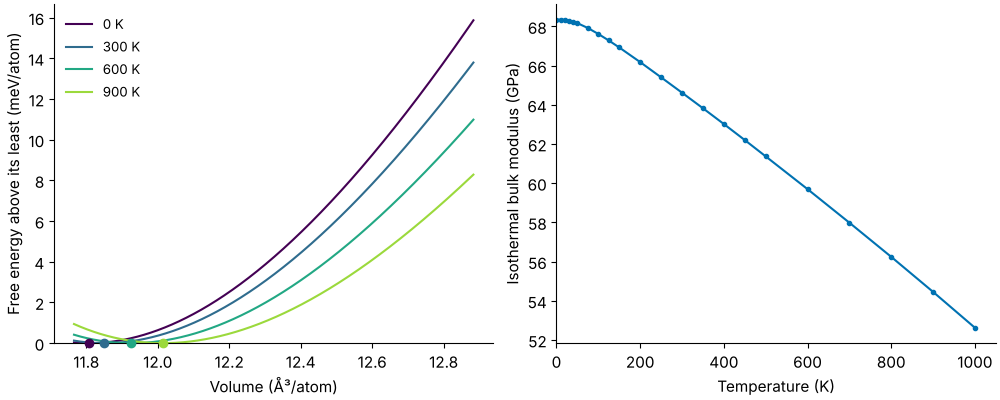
The fitted quasi-harmonic free energy of S75 against volume, each curve measured from its own lowest value, with a dot on each minimum that lies inside the range (left). The bulk modulus is the curvature at the minimum (right).

#### Error bars

The first-order calculation was repeated with a supercell of 1720 atoms, a mesh of 6×6×6 and strains of ±1.0%. Its lowest mode is 0.08 THz. At 300 K the two runs give the following.

| Run | α along a (10⁻⁶/K) | along b | along c | α volume | γ = αBV/Cv | Static B (GPa) | Cp (J/(K mol of atoms)) | Entropy (J/(K mol of atoms)) |
| --- | --- | --- | --- | --- | --- | --- | --- | --- |
| Main | 16.69 | 6.44 | 3.25 | 27.68 | 0.92 | 76.56 | 16.44 | 18.23 |
| Repeated | 10.22 | 4.58 | 6.39 | 23.17 | 0.76 | 75.85 | 16.40 | 18.23 |

The fit over volume was repeated without an outer volume.

| Fit | B (GPa) | α volume (10⁻⁶/K) |
| --- | --- | --- |
| All volumes | 64.61 | 18.50 |
| Without the largest | 68.23 | 18.98 |

| Value | Source | Arithmetic | Change |
| --- | --- | --- | --- |
| Volume expansion, first order (10⁻⁶/K) | supercell, mesh and strain | 23.17 − 27.68 | −4.51 |
| Volume expansion, first order (10⁻⁶/K) | the two theories | 18.50 − 27.68 | −9.18 |
| Volume expansion, quasi-harmonic over volume (10⁻⁶/K) | the two theories | 27.68 − 18.50 | 9.18 |
| Volume expansion, quasi-harmonic over volume (10⁻⁶/K) | the fit's range | 18.98 − 18.50 | 0.48 |
| Grüneisen parameter, αBV/Cv | supercell, mesh and strain | 0.76 − 0.92 | −0.16 |
| Grüneisen parameter, αBV/Cv | the two theories | −9.18 × 0.0333, which is BV/Cv in 10⁶ K | −0.31 |
| Cp (J/(K mol of atoms)) | supercell, mesh and strain | 16.40 − 16.44 | −0.04 |
| Cp (J/(K mol of atoms)) | the expansion's bar | 2 × 10.23/27.68 × 0.14, which is Cp − Cv | 0.10 |
| Vibrational entropy (J/(K mol of atoms)) | supercell, mesh and strain | 18.23 − 18.23 | 0.00 |
| Static bulk modulus (GPa) | supercell, mesh and strain | 75.85 − 76.56 | −0.71 |
| Bulk modulus, quasi-harmonic over volume (GPa) | the fit's range | 68.23 − 64.61 | 3.62 |

A value's bar is the root of the sum of the squares of its changes, and at least one in the last place that is printed.

### The polymorph's values

| At 300 K | Value | Error bar | The bar covers |
| --- | --- | --- | --- |
| Volume expansion, first order (10⁻⁶/K) | 27.7 | ±10.2 | supercell, mesh and strain; the two theories |
| Volume expansion, quasi-harmonic over volume (10⁻⁶/K) | 18.5 | ±9.2 | the two theories; the fit's range |
| Grüneisen parameter, αBV/Cv | 0.92 | ±0.35 | supercell, mesh and strain; the two theories |
| Cp (J/(K mol of atoms)) | 16.44 | ±0.11 | supercell, mesh and strain; the expansion's bar |
| Vibrational entropy (J/(K mol of atoms)) | 18.23 | ±0.01 | supercell, mesh and strain |
| Static bulk modulus (GPa) | 76.6 | ±0.7 | supercell, mesh and strain |
| Bulk modulus, quasi-harmonic over volume (GPa) | 64.6 | ±3.6 | the fit's range |
| Cp (J/(g K)) | 0.410 | ±0.003 | supercell, mesh and strain; the expansion's bar |
| Debye temperature of the hot limit, from the mean square frequency (K) | 1188 | not calculated | nothing |

The linear expansion of S75 at 300 K, to first order and in 10⁻⁶/K, is:

| Run | Along a | Along b | Along c | Least principal value | Middle | Greatest |
| --- | --- | --- | --- | --- | --- | --- |
| Main | 16.7 | 6.4 | 3.3 | 2.6 | 6.7 | 18.4 |
| Repeated with other settings | 10.2 | 4.6 | 6.4 | 3.6 | 6.4 | 13.3 |

As a test, six supercells were drawn from the harmonic phonons' own distribution of displacements, with zero-point motion. This is the rms force that the harmonic constants miss in them, as a share of the whole, at the first of 100, 300 and 600 K where it passes 40%. The test's supercell is smaller than the phonons', and has harmonic constants of its own. A large share need not shift an element's mean frequency much.

| T (K) | All atoms of S75 | B | O | Sb | Lu |
| --- | --- | --- | --- | --- | --- |
| 600 | 33% | 27% | 35% | 43% | 34% |

No bar covers anharmonicity beyond the quasi-harmonic level or the functional's error. Even at 100 K the two routes give 18.0 and 10.7 × 10⁻⁶/K for S75, so their difference may be partly numerical. With the force constants interpolated between the supercell's own wave vectors, S75 has imaginary modes down to 0.06i THz, which are left out of any sum that meets them. At q = (−1/23, −1/23, 1/23) in the conventional cell's reciprocal axes, interpolation gives 0.06i THz, and a supercell that holds that wave vector gives 0.26 THz. So that mode is an artefact of the interpolation. For Sb in S75 43% of the rms force isn't harmonic at 600 K, so that element's motion is rough from there. No separate long-range electric term is added to the phonons, so the splitting of longitudinal from transverse optical modes is missing at Γ and rough near it. Values above room temperature assume that the phase survives.

The route over volume fits a parabola to the phonons' free energy and entropy. On the same volumes, other polynomials give:

| T (K) | Fit | Volume expansion (10⁻⁶/K) | Bulk modulus (GPa) |
| --- | --- | --- | --- |
| 300 | Parabola, as above | 18.5 | 64.6 |
| 300 | Cubic | 19.7 | 70.2 |
| 300 | Quartic | 18.2 | 80.4 |
| 900 | Parabola, as above | 26.7 | 54.5 |
| 900 | Cubic | 22.6 | 65.0 |
| 900 | Quartic | 18.2 | 75.2 |

So these quasi-harmonic values hang on the fit's order, which no bar covers. The higher orders also follow the noise more, so they don't replace the parabola's.

## Thermal conductivity of the lattice of polymorph S75

The phonons here are calculated in the learned interatomic potential that was used for the structure search.

Phonons carry heat in two ways. Each mode travels as a particle until it is scattered, which gives κ = Σ c·v·v·τ/V from its heat capacity c, group velocity v and lifetime τ. Where branches lie closer together than their widths, heat also passes between them like a wave. That second part, the coherence, comes from the terms of the Green–Kubo formula that join two different branches at one wave vector, each weighted by a Lorentzian of their difference in frequency with the sum of their widths. It is negligible in simple crystals, but its share grows with temperature, and it can dominate in large or soft cells. Both need the modes' widths, and so the cubic part of the energy.

### Polymorph S75

The structure (40 atoms in the primitive cell) is at rest in the potential, and its harmonic constants come from a supercell of 3480 atoms.

#### How anharmonic it is

Six supercells were drawn at each temperature from the harmonic phonons' own distribution of displacements, with zero-point motion and without modes under 0.3 THz. The measure is the rms of the force that the harmonic constants miss, over the rms of the whole force. The test's supercell is smaller than the phonons', and has harmonic constants of its own. Perturbation theory is taken here to be rough where that passes 0.4.

| T (K) | All atoms | B | O | Sb | Lu |
| --- | --- | --- | --- | --- | --- |
| 100 | 0.208 | 0.201 | 0.214 | 0.213 | 0.196 |
| 300 | 0.250 | 0.219 | 0.263 | 0.321 | 0.266 |
| 600 | 0.329 | 0.270 | 0.347 | 0.430 | 0.338 |

#### Third-order force constants

Each atom of the primitive cell was moved by ±0.03 Å along each axis, together with each atom within 5.15 Å of it, in a supercell of 160 atoms. That took 72,360 supercells. From the force F on a third atom, Φ = −[F(+,+) − F(+,−) − F(−,+) + F(−,−)]/(4h²), where h is the step. The constants were kept for the 49,654 ordered sets of three atoms, the first in the primitive cell, that all lie within that range of one another. They should not depend on the order of the three, and averaging over the orders changed them by 0.50%. They should also sum to zero over any one atom, since moving the whole crystal costs nothing. The cut-off breaks that rule slightly, and restoring it changed them by 0.71%.

#### Widths

A mode decays into two others, or merges with one, at a rate given by the golden rule, and its width is that rate over 2π. The sum runs over a mesh of 125 wave vectors, of which 63 are distinct, with tetrahedra for the conservation of energy. Natural isotopes add a width that doesn't depend on temperature. Widths here are full widths in THz, and a lifetime is τ = 1/(2π × width). These are the optical modes at Γ. The rule fails for a mode that is wider than its frequency, and overstates the isotopes' width in a flat branch. No separate long-range electric term is added to the phonons, so the splitting of longitudinal from transverse optical modes is missing at Γ and rough near it.

| Mode | THz | Width at 100 K | 300 K | 600 K | From isotopes | Lifetime at 300 K (ps) |
| --- | --- | --- | --- | --- | --- | --- |
| 4 | 1.26 | 0.0878 | 0.3147 | 0.6441 | 0.0000 | 0.506 |
| 5 | 2.11 | 0.0184 | 0.0727 | 0.1507 | 0.0000 | 2.19 |
| 6 | 2.23 | 0.0314 | 0.1177 | 0.2424 | 0.0001 | 1.35 |
| 7 | 2.35 | 0.0190 | 0.0752 | 0.1561 | 0.0002 | 2.11 |
| 8 | 2.51 | 0.0208 | 0.0838 | 0.1743 | 0.0001 | 1.90 |
| 9 | 2.61 | 0.0520 | 0.1773 | 0.3624 | 0.0001 | 0.897 |
| 10 | 2.80 | 0.0255 | 0.0943 | 0.1944 | 0.0002 | 1.68 |
| 11 | 2.90 | 0.0452 | 0.1560 | 0.3197 | 0.0001 | 1.02 |
| 12 | 3.14 | 0.0224 | 0.0846 | 0.1751 | 0.0002 | 1.88 |
| 13 | 3.16 | 0.0256 | 0.1027 | 0.2139 | 0.0001 | 1.55 |
| 14 | 3.32 | 0.0377 | 0.1410 | 0.2916 | 0.0001 | 1.13 |
| 15 | 3.35 | 0.0396 | 0.1451 | 0.2985 | 0.0001 | 1.10 |
| 16 | 3.48 | 0.0461 | 0.1589 | 0.3254 | 0.0001 | 1.00 |
| 17 | 3.62 | 0.0468 | 0.1740 | 0.3600 | 0.0001 | 0.914 |
| 18 | 3.73 | 0.0314 | 0.1134 | 0.2334 | 0.0002 | 1.40 |
| 19 | 3.87 | 0.0358 | 0.1265 | 0.2598 | 0.0001 | 1.26 |
| 20 | 4.00 | 0.0318 | 0.1116 | 0.2292 | 0.0002 | 1.42 |
| 21 | 4.17 | 0.0482 | 0.1680 | 0.3452 | 0.0003 | 0.946 |
| 22 | 4.36 | 0.0474 | 0.1774 | 0.3700 | 0.0002 | 0.896 |
| 23 | 4.48 | 0.0383 | 0.1331 | 0.2734 | 0.0002 | 1.19 |
| 24 | 4.61 | 0.0448 | 0.1592 | 0.3289 | 0.0004 | 0.997 |
| 25 | 4.80 | 0.0429 | 0.1544 | 0.3193 | 0.0004 | 1.03 |
| 26 | 4.82 | 0.0441 | 0.1522 | 0.3121 | 0.0002 | 1.04 |
| 27 | 4.96 | 0.0934 | 0.3079 | 0.6271 | 0.0005 | 0.516 |
| 28 | 5.06 | 0.0460 | 0.1565 | 0.3204 | 0.0005 | 1.01 |
| 29 | 5.23 | 0.0538 | 0.1830 | 0.3749 | 0.0004 | 0.868 |
| 30 | 5.35 | 0.0520 | 0.1760 | 0.3605 | 0.0004 | 0.902 |
| 31 | 5.48 | 0.0941 | 0.3155 | 0.6441 | 0.0003 | 0.504 |
| 32 | 5.59 | 0.0745 | 0.2410 | 0.4900 | 0.0005 | 0.659 |
| 33 | 5.67 | 0.0754 | 0.2393 | 0.4861 | 0.0004 | 0.664 |
| 34 | 5.77 | 0.0535 | 0.1857 | 0.3824 | 0.0003 | 0.856 |
| 35 | 5.92 | 0.0635 | 0.2190 | 0.4520 | 0.0003 | 0.726 |
| 36 | 6.13 | 0.0835 | 0.2715 | 0.5542 | 0.0014 | 0.583 |
| 37 | 6.29 | 0.0642 | 0.2086 | 0.4272 | 0.0007 | 0.761 |
| 38 | 6.30 | 0.0609 | 0.2112 | 0.4373 | 0.0004 | 0.752 |
| 39 | 6.32 | 0.1124 | 0.3540 | 0.7215 | 0.0002 | 0.449 |
| 40 | 6.63 | 0.0939 | 0.3030 | 0.6220 | 0.0007 | 0.524 |
| 41 | 6.70 | 0.0585 | 0.1942 | 0.4006 | 0.0005 | 0.817 |
| 42 | 7.01 | 0.0781 | 0.2526 | 0.5186 | 0.0008 | 0.628 |
| 43 | 7.10 | 0.0757 | 0.2402 | 0.4936 | 0.0014 | 0.659 |
| 44 | 7.13 | 0.1233 | 0.3788 | 0.7699 | 0.0004 | 0.420 |
| 45 | 7.22 | 0.0747 | 0.2351 | 0.4833 | 0.0011 | 0.674 |
| 46 | 7.46 | 0.0840 | 0.2601 | 0.5337 | 0.0008 | 0.610 |
| 47 | 7.68 | 0.0941 | 0.2877 | 0.5863 | 0.0014 | 0.551 |
| 48 | 7.75 | 0.1200 | 0.3750 | 0.7651 | 0.0012 | 0.423 |
| 49 | 7.97 | 0.0865 | 0.2589 | 0.5289 | 0.0023 | 0.609 |
| 50 | 8.04 | 0.1024 | 0.3107 | 0.6381 | 0.0002 | 0.512 |
| 51 | 8.11 | 0.0902 | 0.3130 | 0.6628 | 0.0017 | 0.506 |
| 52 | 8.20 | 0.0988 | 0.3059 | 0.6293 | 0.0017 | 0.517 |
| 53 | 8.39 | 0.0856 | 0.2624 | 0.5371 | 0.0011 | 0.604 |
| 54 | 8.60 | 0.0960 | 0.2982 | 0.6141 | 0.0010 | 0.532 |
| 55 | 8.88 | 0.1321 | 0.3964 | 0.8043 | 0.0010 | 0.401 |
| 56 | 9.37 | 0.1437 | 0.3895 | 0.7815 | 0.0047 | 0.404 |
| 57 | 9.44 | 0.1466 | 0.4278 | 0.8724 | 0.0011 | 0.371 |
| 58 | 9.89 | 0.1886 | 0.5825 | 1.2059 | 0.0016 | 0.272 |
| 59 | 10.11 | 0.1490 | 0.4518 | 0.9409 | 0.0042 | 0.349 |
| 60 | 10.24 | 0.1577 | 0.4300 | 0.8682 | 0.0015 | 0.369 |
| 61 | 10.60 | 0.1695 | 0.5279 | 1.1236 | 0.0041 | 0.299 |
| 62 | 10.74 | 0.1853 | 0.5064 | 1.0341 | 0.0004 | 0.314 |
| 63 | 11.19 | 0.1936 | 0.5379 | 1.0948 | 0.0067 | 0.292 |
| 64 | 11.37 | 0.1535 | 0.4158 | 0.8456 | 0.0016 | 0.381 |
| 65 | 11.97 | 0.1747 | 0.4281 | 0.8472 | 0.0000 | 0.372 |
| 66 | 12.37 | 0.1628 | 0.4056 | 0.8154 | 0.0047 | 0.388 |
| 67 | 12.61 | 0.1974 | 0.4781 | 0.9455 | 0.0025 | 0.331 |
| 68 | 12.92 | 0.1664 | 0.3988 | 0.7943 | 0.0001 | 0.399 |
| 69 | 13.50 | 0.1408 | 0.3439 | 0.7134 | 0.0009 | 0.462 |
| 70 | 14.12 | 0.1658 | 0.5651 | 1.3837 | 0.0033 | 0.280 |
| 71 | 14.39 | 0.1572 | 0.4974 | 1.1809 | 0.0169 | 0.309 |
| 72 | 15.23 | 0.1306 | 0.3990 | 0.9252 | 0.0129 | 0.386 |
| 73 | 16.72 | 0.1364 | 0.2829 | 0.5479 | 0.0571 | 0.468 |
| 74 | 16.92 | 0.0984 | 0.2267 | 0.4566 | 0.0376 | 0.602 |
| 75 | 17.06 | 0.1184 | 0.2343 | 0.4474 | 0.0025 | 0.672 |
| 76 | 17.18 | 0.0969 | 0.1930 | 0.3701 | 0.0000 | 0.825 |
| 77 | 17.27 | 0.1205 | 0.2359 | 0.4539 | 0.0584 | 0.541 |
| 78 | 17.59 | 0.0925 | 0.1747 | 0.3299 | 0.1141 | 0.551 |
| 79 | 17.85 | 0.0967 | 0.1909 | 0.3656 | 0.0442 | 0.677 |
| 80 | 17.87 | 0.1076 | 0.1995 | 0.3740 | 0.0434 | 0.655 |
| 81 | 19.68 | 0.1717 | 0.3069 | 0.5711 | 0.0266 | 0.477 |
| 82 | 19.76 | 0.1776 | 0.3209 | 0.6061 | 0.0076 | 0.485 |
| 83 | 19.95 | 0.1995 | 0.3519 | 0.6633 | 0.0135 | 0.436 |
| 84 | 20.12 | 0.1084 | 0.2061 | 0.4033 | 0.0173 | 0.713 |
| 85 | 20.32 | 0.1951 | 0.3486 | 0.6734 | 0.0366 | 0.413 |
| 86 | 20.48 | 0.0964 | 0.1820 | 0.3576 | 0.0000 | 0.875 |
| 87 | 20.80 | 0.1296 | 0.2287 | 0.4324 | 0.1725 | 0.397 |
| 88 | 21.06 | 0.0610 | 0.1239 | 0.2522 | the rule fails | none |
| 89 | 21.23 | 0.2643 | 0.4187 | 0.7542 | 0.0129 | 0.369 |
| 90 | 21.35 | 0.0389 | 0.0714 | 0.1361 | 0.6178 | 0.231 |
| 91 | 21.55 | 0.0633 | 0.1084 | 0.2020 | 1.1461 | 0.127 |
| 92 | 21.73 | 0.0835 | 0.1390 | 0.2560 | 0.2342 | 0.427 |
| 93 | 21.90 | 0.0994 | 0.1673 | 0.3164 | 0.6471 | 0.195 |
| 94 | 22.12 | 0.1596 | 0.2581 | 0.4754 | 0.9264 | 0.134 |
| 95 | 22.16 | 0.0947 | 0.1597 | 0.2983 | 0.8091 | 0.164 |
| 96 | 22.35 | 0.0350 | 0.0636 | 0.1240 | 0.0000 | 2.50 |
| 97 | 27.93 | 0.1616 | 0.2402 | 0.4268 | 0.0289 | 0.591 |
| 98 | 27.96 | 0.1067 | 0.1836 | 0.3484 | 0.0000 | 0.867 |
| 99 | 28.28 | 0.2227 | 0.3297 | 0.5768 | 0.1471 | 0.334 |
| 100 | 28.29 | 0.2210 | 0.3104 | 0.5390 | 0.0080 | 0.500 |
| 101 | 28.42 | 0.5101 | 0.6663 | 1.0982 | 0.1369 | 0.198 |
| 102 | 28.91 | 0.4623 | 0.6111 | 1.0144 | 0.0000 | 0.260 |
| 103 | 28.94 | 0.3528 | 0.4625 | 0.7643 | 0.0301 | 0.323 |
| 104 | 29.27 | 0.0590 | 0.1182 | 0.2389 | 0.0000 | 1.35 |
| 105 | 34.51 | 0.3767 | 0.6312 | 1.1255 | 0.0000 | 0.252 |
| 106 | 35.07 | 0.1953 | 0.3738 | 0.7090 | 1.4737 | 0.0861 |
| 107 | 35.37 | 0.2788 | 0.4617 | 0.8210 | 0.4387 | 0.177 |
| 108 | 35.57 | 0.1579 | 0.3630 | 0.7156 | 0.8977 | 0.126 |
| 109 | 36.21 | 0.3104 | 0.9279 | 1.8985 | 1.2135 | 0.0743 |
| 110 | 36.60 | 0.1505 | 0.4214 | 0.8620 | 0.1839 | 0.263 |
| 111 | 36.88 | 0.1504 | 0.3910 | 0.7848 | 0.3525 | 0.214 |
| 112 | 37.75 | 0.3202 | 0.9268 | 1.8708 | 0.8664 | 0.0888 |
| 113 | 38.89 | 0.2839 | 0.6389 | 1.2061 | 1.5858 | 0.0715 |
| 114 | 39.43 | 0.3585 | 0.7185 | 1.3063 | 0.0874 | 0.197 |
| 115 | 40.04 | 0.2794 | 0.5580 | 1.0142 | 1.0690 | 0.0978 |
| 116 | 40.32 | 0.3794 | 0.6834 | 1.1988 | 0.9786 | 0.0958 |
| 117 | 40.92 | 0.2594 | 0.5049 | 0.9119 | 0.0000 | 0.315 |
| 118 | 41.77 | 0.2524 | 0.3970 | 0.6649 | 0.0000 | 0.401 |
| 119 | 42.22 | 0.2646 | 0.4095 | 0.6789 | 0.6568 | 0.149 |
| 120 | 42.75 | 0.3126 | 0.4097 | 0.6290 | 0.3147 | 0.220 |

Over the whole mesh at 300 K, with the branches numbered by frequency and the means weighted by heat capacity:

| Branch | Mean THz | Heat capacity (kJ/(m³ K)) | Mean speed (km/s) | Mean width (THz) | Particle conductivity (mW/(m K)) |
| --- | --- | --- | --- | --- | --- |
| 1 | 1.19 | 29.0 | 1.456 | 0.1117 | 156.3 |
| 2 | 1.44 | 29.0 | 1.508 | 0.0785 | 140.8 |
| 3 | 1.68 | 28.9 | 1.095 | 0.0910 | 46.3 |
| 4 | 1.87 | 29.1 | 0.928 | 0.0978 | 21.3 |
| 5 | 2.07 | 29.1 | 0.732 | 0.0921 | 12.6 |
| 6 | 2.22 | 29.0 | 0.647 | 0.0865 | 10.7 |
| 7 | 2.37 | 29.0 | 0.669 | 0.1019 | 9.1 |
| 8 | 2.50 | 28.9 | 0.567 | 0.0948 | 7.0 |
| 9 | 2.63 | 28.9 | 0.677 | 0.1027 | 8.7 |
| 10 | 2.80 | 28.9 | 0.523 | 0.1168 | 4.5 |
| 11 | 2.92 | 28.8 | 0.551 | 0.1171 | 5.4 |
| 12 | 3.04 | 28.8 | 0.486 | 0.1205 | 4.1 |
| 13 | 3.15 | 28.7 | 0.465 | 0.1204 | 3.4 |
| 14 | 3.26 | 28.7 | 0.487 | 0.1308 | 3.5 |
| 15 | 3.40 | 28.6 | 0.423 | 0.1436 | 2.5 |
| 16 | 3.53 | 28.6 | 0.480 | 0.1490 | 3.1 |
| 17 | 3.67 | 28.5 | 0.523 | 0.1506 | 3.6 |
| 18 | 3.79 | 28.5 | 0.467 | 0.1455 | 2.8 |
| 19 | 3.90 | 28.4 | 0.478 | 0.1593 | 2.8 |
| 20 | 4.03 | 28.3 | 0.446 | 0.1612 | 2.2 |
| 21 | 4.18 | 28.3 | 0.480 | 0.1584 | 2.7 |
| 22 | 4.36 | 28.2 | 0.546 | 0.1627 | 3.4 |
| 23 | 4.50 | 28.1 | 0.408 | 0.1793 | 1.7 |
| 24 | 4.63 | 28.0 | 0.436 | 0.1812 | 1.9 |
| 25 | 4.75 | 28.0 | 0.427 | 0.1809 | 1.8 |
| 26 | 4.87 | 27.9 | 0.381 | 0.1725 | 1.5 |
| 27 | 4.98 | 27.8 | 0.382 | 0.1786 | 1.5 |
| 28 | 5.09 | 27.8 | 0.382 | 0.1968 | 1.4 |
| 29 | 5.20 | 27.7 | 0.384 | 0.2205 | 1.2 |
| 30 | 5.32 | 27.6 | 0.369 | 0.2214 | 1.1 |
| 31 | 5.45 | 27.5 | 0.406 | 0.2145 | 1.3 |
| 32 | 5.57 | 27.5 | 0.375 | 0.2116 | 1.2 |
| 33 | 5.69 | 27.4 | 0.356 | 0.2268 | 1.0 |
| 34 | 5.83 | 27.3 | 0.425 | 0.2319 | 1.4 |
| 35 | 5.96 | 27.2 | 0.463 | 0.2589 | 1.5 |
| 36 | 6.14 | 27.1 | 0.429 | 0.2412 | 1.3 |
| 37 | 6.26 | 27.0 | 0.457 | 0.2433 | 1.6 |
| 38 | 6.39 | 26.9 | 0.340 | 0.2407 | 0.8 |
| 39 | 6.51 | 26.8 | 0.442 | 0.2632 | 1.3 |
| 40 | 6.64 | 26.7 | 0.454 | 0.2571 | 1.3 |
| 41 | 6.80 | 26.6 | 0.433 | 0.2693 | 1.2 |
| 42 | 6.95 | 26.5 | 0.399 | 0.2774 | 1.0 |
| 43 | 7.08 | 26.4 | 0.407 | 0.2777 | 1.0 |
| 44 | 7.21 | 26.3 | 0.353 | 0.2705 | 0.8 |
| 45 | 7.33 | 26.2 | 0.438 | 0.3021 | 1.0 |
| 46 | 7.50 | 26.1 | 0.411 | 0.3062 | 0.9 |
| 47 | 7.68 | 25.9 | 0.399 | 0.3044 | 0.9 |
| 48 | 7.81 | 25.8 | 0.413 | 0.2972 | 1.0 |
| 49 | 7.97 | 25.7 | 0.439 | 0.2885 | 1.1 |
| 50 | 8.09 | 25.6 | 0.384 | 0.2803 | 0.9 |
| 51 | 8.24 | 25.4 | 0.425 | 0.3103 | 1.0 |
| 52 | 8.41 | 25.3 | 0.601 | 0.3076 | 1.9 |
| 53 | 8.64 | 25.1 | 0.698 | 0.3268 | 2.6 |
| 54 | 8.93 | 24.8 | 0.766 | 0.3457 | 2.9 |
| 55 | 9.18 | 24.6 | 0.711 | 0.3761 | 2.3 |
| 56 | 9.37 | 24.4 | 0.494 | 0.4106 | 1.1 |
| 57 | 9.58 | 24.2 | 0.688 | 0.4302 | 1.9 |
| 58 | 9.84 | 24.0 | 0.600 | 0.4517 | 1.3 |
| 59 | 10.13 | 23.7 | 0.522 | 0.4780 | 1.0 |
| 60 | 10.35 | 23.5 | 0.505 | 0.4691 | 0.8 |
| 61 | 10.63 | 23.2 | 0.476 | 0.5582 | 0.6 |
| 62 | 10.94 | 22.9 | 0.662 | 0.4602 | 1.4 |
| 63 | 11.18 | 22.6 | 0.802 | 0.4877 | 2.0 |
| 64 | 11.49 | 22.3 | 1.001 | 0.4863 | 3.1 |
| 65 | 12.26 | 21.5 | 0.775 | 0.4005 | 2.6 |
| 66 | 12.52 | 21.2 | 0.544 | 0.4457 | 0.9 |
| 67 | 12.73 | 21.0 | 0.434 | 0.4829 | 0.5 |
| 68 | 13.14 | 20.6 | 0.687 | 0.3791 | 1.7 |
| 69 | 13.65 | 20.0 | 0.700 | 0.4260 | 1.6 |
| 70 | 13.94 | 19.7 | 0.726 | 0.4553 | 1.6 |
| 71 | 14.36 | 19.2 | 0.508 | 0.4495 | 0.8 |
| 72 | 15.27 | 18.2 | 0.707 | 0.3649 | 1.7 |
| 73 | 16.74 | 16.7 | 0.122 | 0.3768 | 0.0 |
| 74 | 16.89 | 16.5 | 0.159 | 0.2722 | 0.1 |
| 75 | 17.10 | 16.3 | 0.103 | 0.3293 | 0.0 |
| 76 | 17.24 | 16.1 | 0.175 | 0.2661 | 0.1 |
| 77 | 17.33 | 16.0 | 0.349 | 0.2543 | 0.6 |
| 78 | 17.59 | 15.8 | 0.141 | 0.2962 | 0.1 |
| 79 | 17.73 | 15.6 | 0.353 | 0.2183 | 0.5 |
| 80 | 17.86 | 15.5 | 0.181 | 0.2275 | 0.1 |
| 81 | 19.66 | 13.6 | 0.339 | 0.3111 | 0.3 |
| 82 | 19.82 | 13.5 | 0.279 | 0.3025 | 0.2 |
| 83 | 20.00 | 13.3 | 0.340 | 0.3375 | 0.3 |
| 84 | 20.18 | 13.1 | 0.265 | 0.4064 | 0.1 |
| 85 | 20.35 | 13.0 | 0.218 | 0.6722 | 0.1 |
| 86 | 20.61 | 12.7 | 0.335 | 0.3259 | 0.3 |
| 87 | 20.85 | 12.5 | 0.289 | 0.3333 | 0.2 |
| 88 | 21.10 | 12.3 | 0.159 | the rule fails | 0.0 |
| 89 | 21.30 | 12.1 | 0.229 | 0.8428 | 0.1 |
| 90 | 21.49 | 11.9 | 0.281 | 1.1711 | 0.1 |
| 91 | 21.63 | 11.8 | 0.370 | 0.6027 | 0.2 |
| 92 | 21.79 | 11.6 | 0.261 | 1.2248 | 0.1 |
| 93 | 21.94 | 11.5 | 0.258 | 0.7094 | 0.1 |
| 94 | 22.11 | 11.3 | 0.241 | 1.4998 | 0.1 |
| 95 | 22.23 | 11.2 | 0.308 | 1.0503 | 0.1 |
| 96 | 22.53 | 11.0 | 0.501 | 1.0512 | 1.0 |
| 97 | 27.95 | 6.9 | 0.069 | 0.6900 | 0.0 |
| 98 | 27.98 | 6.8 | 0.064 | 0.6447 | 0.0 |
| 99 | 28.27 | 6.7 | 0.091 | 0.6482 | 0.0 |
| 100 | 28.33 | 6.6 | 0.129 | 0.6741 | 0.0 |
| 101 | 28.44 | 6.6 | 0.131 | 0.7355 | 0.0 |
| 102 | 28.86 | 6.3 | 0.106 | 0.6787 | 0.0 |
| 103 | 28.97 | 6.2 | 0.100 | 0.6018 | 0.0 |
| 104 | 29.30 | 6.1 | 0.102 | 0.5142 | 0.0 |
| 105 | 34.82 | 3.5 | 0.783 | 1.6162 | 0.1 |
| 106 | 35.14 | 3.4 | 0.398 | 2.9894 | 0.0 |
| 107 | 35.54 | 3.2 | 0.633 | 1.2768 | 0.1 |
| 108 | 35.79 | 3.2 | 0.856 | 1.3326 | 0.1 |
| 109 | 36.32 | 3.0 | 0.677 | 1.4839 | 0.1 |
| 110 | 36.75 | 2.9 | 0.853 | 1.0357 | 0.1 |
| 111 | 37.33 | 2.7 | 1.166 | 1.0655 | 0.3 |
| 112 | 37.74 | 2.6 | 1.013 | 1.4763 | 0.1 |
| 113 | 39.01 | 2.2 | 0.663 | 2.4289 | 0.0 |
| 114 | 39.63 | 2.1 | 0.832 | 1.8826 | 0.1 |
| 115 | 40.01 | 2.0 | 0.663 | 2.1442 | 0.0 |
| 116 | 40.49 | 1.9 | 0.839 | 1.9076 | 0.1 |
| 117 | 41.16 | 1.8 | 0.682 | 3.3133 | 0.0 |
| 118 | 42.02 | 1.6 | 0.639 | 2.8851 | 0.0 |
| 119 | 42.43 | 1.5 | 1.181 | 1.4326 | 0.1 |
| 120 | 43.06 | 1.4 | 1.031 | 2.5390 | 0.1 |

The heat capacity comes to 2.30 MJ/(m³ K), and the last column to 0.533 W/(m K). The mean mode moves at 0.51 km/s and has a width of 0.34 THz, against a mean spacing between branches of 43.65/120 = 0.36 THz. Weighted by the particle conductivity, the median speed is 2.28 km/s, the median lifetime 3.4 ps and the median mean free path 8.0 nm.

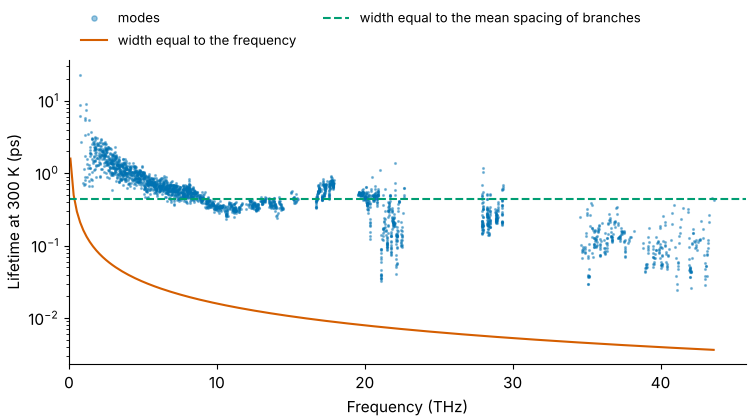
The lifetimes at 300 K of 2,500 modes of S75, picked at random from the mesh's distinct wave vectors. Modes below the dashed line overlap their neighbours, as do some above it where branches crowd. Below the solid line a mode would hardly oscillate, and none of those drawn lies there. The short lifetimes in flat branches from 21.1 THz up are probably artefacts of the rule for isotopes, which fails there.

#### The conductivity

Conductivities are in W/(m K). x, y and z are the Cartesian axes in which the conventional cell's unit vectors are a = (1.000, −0.001, 0.000), b = (0.343, 0.939, −0.002), c = (0.302, 0.276, 0.912).

| T (K) | xx | yy | zz | yz | xz | xy | Mean as particles | Mean between branches | Mean in total | Width ÷ frequency, capped at 100%, mean by heat capacity |
| --- | --- | --- | --- | --- | --- | --- | --- | --- | --- | --- |
| 50 | 5.241 | 3.942 | 3.901 | −0.109 | 0.079 | 0.951 | 4.325 | 0.036 | 4.361 | 0.5% |
| 100 | 2.187 | 1.738 | 1.711 | −0.031 | 0.042 | 0.311 | 1.711 | 0.167 | 1.878 | 1.2% |
| 150 | 1.550 | 1.292 | 1.278 | −0.024 | 0.021 | 0.167 | 1.083 | 0.291 | 1.374 | 1.9% |
| 200 | 1.306 | 1.128 | 1.122 | −0.018 | 0.008 | 0.107 | 0.801 | 0.384 | 1.185 | 2.5% |
| 300 | 1.114 | 1.013 | 1.007 | −0.004 | −0.010 | 0.056 | 0.533 | 0.512 | 1.045 | 3.6% |
| 400 | 1.042 | 0.981 | 0.971 | 0.006 | −0.024 | 0.034 | 0.403 | 0.595 | 0.998 | 4.5% |
| 500 | 1.006 | 0.975 | 0.958 | 0.015 | −0.035 | 0.021 | 0.325 | 0.655 | 0.980 | 5.5% |
| 600 | 0.987 | 0.977 | 0.953 | 0.022 | −0.045 | 0.014 | 0.273 | 0.699 | 0.972 | 6.4% |
| 750 | 0.969 | 0.984 | 0.952 | 0.029 | −0.058 | 0.007 | 0.221 | 0.747 | 0.968 | 7.8% |
| 900 | 0.959 | 0.993 | 0.953 | 0.035 | −0.069 | 0.004 | 0.186 | 0.782 | 0.968 | 9.3% |

At 300 K the principal values are 0.988, 1.01 and 1.14, and the terms between branches give 49% of the mean. From 300 to 600 K the mean goes as T to the power −0.10, where particles with a classical heat capacity would give −1. The value at 50 K hangs on few modes, and is the least sure.

With the heat capacity C, the mean conductivity gives the diffusivity κ/C, which sets how fast a change of temperature spreads, and the effusivity √(κC), which sets how much heat a surface takes up.

| T (K) | κ (W/(m K)) | C (MJ/(m³ K)) | Diffusivity (mm²/s) | Effusivity (W √s/(m² K)) |
| --- | --- | --- | --- | --- |
| 100 | 1.88 | 1.07 | 1.76 | 1420 |
| 300 | 1.04 | 2.30 | 0.454 | 1550 |
| 600 | 0.972 | 3.00 | 0.324 | 1710 |

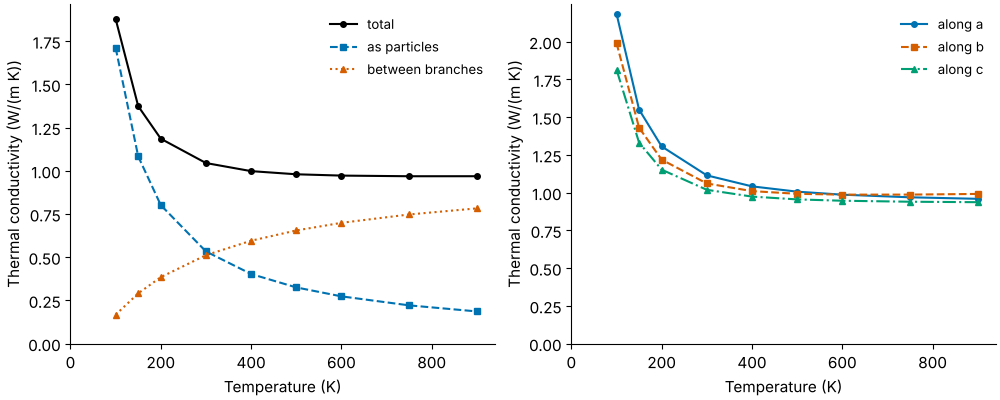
The lattice's thermal conductivity of S75, from the first run (on a mesh, with Lorentzian lines), as the mean over directions with its two parts (left), and in total along the conventional cell's axes (right).

#### Which phonons carry it

| Frequency (THz) | Particle conductivity at 300 K (mW/(m K)) |
| --- | --- |
| 0.00 to 2.18 | 380.3 |
| 2.18 to 4.36 | 75.0 |
| 4.36 to 6.54 | 24.8 |
| 6.54 to 8.72 | 16.8 |
| 8.72 to 10.90 | 12.4 |
| 10.90 to 13.08 | 10.7 |
| 13.08 to 15.26 | 5.6 |
| 15.26 to 17.44 | 1.9 |
| 17.44 to 19.62 | 0.8 |
| 19.62 to 21.80 | 1.8 |
| 21.80 to 23.98 | 1.3 |
| 23.98 to 26.16 | 0.0 |
| 26.16 to 28.34 | 0.0 |
| 28.34 to 30.52 | 0.0 |
| 30.52 to 32.70 | 0.0 |
| 32.70 to 34.88 | 0.1 |
| 34.88 to 37.06 | 0.5 |
| 37.06 to 39.24 | 0.4 |
| 39.24 to 41.42 | 0.2 |
| 41.42 to 43.60 | 0.2 |

| Mean free path up to (nm) | Share of the particle conductivity |
| --- | --- |
| 0.12 | 0.4% |
| 0.24 | 2.8% |
| 0.48 | 11.5% |
| 0.96 | 20.7% |
| 1.9 | 30.5% |
| 3.9 | 40.9% |
| 7.7 | 49.3% |
| 15 | 63.4% |
| 31 | 76.8% |
| 62 | 94.9% |

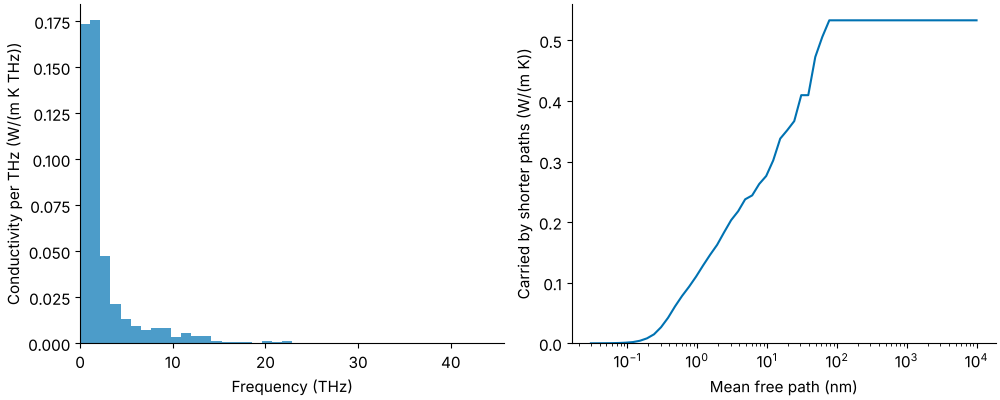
Which phonons of S75 carry the particle part of the conductivity at 300 K, by frequency (left) and accumulated over mean free path (right). Half of it comes from under 1.3 THz, and half from paths shorter than 8.0 nm.

Walls a distance L apart add a rate of about v/L to each mode. This is the mean conductivity with them, taking the terms between branches as unchanged, beside that of an isotopically pure crystal.

| T (K) | Large crystal | L = 10 nm | L = 30 nm | L = 100 nm | L = 1,000 nm | No isotopes |
| --- | --- | --- | --- | --- | --- | --- |
| 100 | 1.88 | 0.695 | 0.976 | 1.31 | 1.76 | 1.88 |
| 300 | 1.04 | 0.811 | 0.897 | 0.975 | 1.04 | 1.05 |
| 600 | 0.972 | 0.886 | 0.925 | 0.953 | 0.970 | 0.983 |

#### Convergence

At 300 K, as means over directions in W/(m K):

| Run | Wave vectors | Range of the constants (Å) | As particles | Between branches | Total |
| --- | --- | --- | --- | --- | --- |
| Main | 125 | 5.15 | 0.533 | 0.512 | 1.045 |
| Coarser mesh | 36 | 5.15 | 0.364 | 0.518 | 0.883 |
| Coarser mesh and shorter range | 36 | 4.22 | 0.362 | 0.514 | 0.876 |

The runs' differences give an error bar on the mean at 300 K. Where the finer mesh gives more, what a mesh misses is taken to go as its spacing.

| Source | Arithmetic | Change (W/(m K)) |
| --- | --- | --- |
| Mesh, carried on to an endless one | (1.045 − 0.883)/(∛(125/36) − 1) | 0.315 |
| Range of the constants | 0.876 − 0.883 | −0.007 |

The root of the sum of their squares is 0.315 W/(m K).

A finite mesh misses the longest sound waves, and relaxation times treat collisions that keep the crystal momentum as if they resisted the flow. Both tend to make the value too low, and leaving out four-phonon scattering and defects makes it too high.

### The polymorph's values

At 300 K the mean is 1.0 ± 0.3 W/(m K). That bar is the mean's alone, and covers the mesh and the range of the third-order constants, but those constants weren't tested against DFT for S75. It doesn't cover the harmonic supercell's size, four-phonon scattering, the shift of frequencies with temperature or defects, which may matter more.

At 300 K S75 conducts 1.11, 1.06 and 1.02 W/(m K) along its conventional axes a, b and c. Half of its particle part comes from mean free paths under 8.0 nm, and grains of 30 nm would bring the mean down to 0.897 W/(m K).

In S75 a coarser mesh changes the value at 300 K by −16%, so it isn't converged to better than that. With the force constants interpolated between the supercell's own wave vectors, S75 has imaginary modes down to 0.06i THz, which are left out of any sum that meets them. At q = (−1/23, −1/23, 1/23) in the conventional cell's reciprocal axes, interpolation gives 0.06i THz, and a supercell that holds that wave vector gives 0.26 THz. So that mode is an artefact of the interpolation. For Sb in S75 43% of the rms force isn't harmonic at 600 K, so that element's motion is rough from there. No separate long-range electric term is added to the phonons, so the splitting of longitudinal from transverse optical modes is missing at Γ and rough near it. The values are for a perfect crystal, and assume that the phase survives at each temperature.



## Inelastic neutron scattering of polymorph S75

The phonons here are calculated in the learned interatomic potential that was used for the structure search.

A neutron that creates a phonon loses that phonon's energy, so the scattering at each momentum transfer Q maps the spectrum. For one mode of angular frequency ω and eigenvector e, the strength is |Σ b·exp(−Q·U·Q/2)·(Q·e)/√m|²·(n + 1)·ħ/(2ω). Σ runs over the primitive cell's N atoms, b is the natural element's coherent scattering length in pymatgen's table, U the atom's mean square displacement, m its mass and n the mode's occupation. The dynamical matrix is taken at Q with the atoms' positions in its phases, so e already holds the phase factor through which the atoms interfere. S(Q, E) is the sum of the strengths in an energy bin, averaged over the directions of Q, and divided by N and by the bin's width. Modes under 0.1 THz are left out.

### Polymorph S75

The phonons are the learned potential's, from a supercell of 3480 atoms. In each of 40 shells of Q, 0.25 1/Å thick, 100 vectors were drawn at random. The table gives S(Q, E) in thousandths of fm² per meV and atom, averaged over ranges of Q in 1/Å. Empty rows are skipped. Below the optical modes the scattering comes from few of the vectors, and is the least sure. Warming fills the low modes, but its thermal factor also weakens every one-phonon line, so the warm spectrum can lie under the cold one at high energies.

| Energy (meV) | 20 K, Q 0 to 2 | 20 K, Q 2 to 4 | 20 K, Q 4 to 6 | 20 K, Q 6 to 8 | 20 K, Q 8 to 10 | 300 K, Q 2 to 10 |
| --- | --- | --- | --- | --- | --- | --- |
| 0.0 to 2.6 | 0.1 | 0.7 | 4.8 | 21.7 | 23.7 | 89.4 |
| 2.6 to 5.2 | 0.9 | 8.7 | 21.1 | 38.5 | 58.9 | 135.1 |
| 5.2 to 7.8 | 2.6 | 20.5 | 50.3 | 96.8 | 154.3 | 238.5 |
| 7.8 to 10.4 | 2.6 | 20.6 | 54.0 | 98.2 | 150.4 | 186.9 |
| 10.4 to 13.0 | 2.1 | 17.7 | 48.8 | 90.7 | 129.3 | 135.2 |
| 13.0 to 15.6 | 2.2 | 16.8 | 44.4 | 80.7 | 118.8 | 103.1 |
| 15.6 to 18.3 | 2.1 | 14.2 | 38.7 | 65.6 | 98.3 | 76.0 |
| 18.3 to 20.9 | 2.6 | 18.1 | 49.1 | 85.3 | 126.2 | 87.0 |
| 20.9 to 23.5 | 3.0 | 21.1 | 55.2 | 97.9 | 141.2 | 90.5 |
| 23.5 to 26.1 | 2.9 | 18.5 | 51.8 | 84.4 | 133.2 | 77.6 |
| 26.1 to 28.7 | 3.1 | 18.1 | 47.6 | 83.6 | 130.3 | 70.7 |
| 28.7 to 31.3 | 2.9 | 16.8 | 46.9 | 75.7 | 115.2 | 62.7 |
| 31.3 to 33.9 | 3.0 | 15.0 | 42.4 | 66.3 | 106.7 | 55.2 |
| 33.9 to 36.5 | 1.8 | 9.6 | 27.6 | 41.9 | 68.3 | 34.0 |
| 36.5 to 39.1 | 1.8 | 8.4 | 24.5 | 39.5 | 64.1 | 30.6 |
| 39.1 to 41.7 | 1.3 | 6.2 | 18.5 | 29.5 | 46.2 | 22.7 |
| 41.7 to 44.3 | 1.4 | 6.9 | 20.8 | 33.8 | 51.6 | 24.9 |
| 44.3 to 46.9 | 1.0 | 5.2 | 17.0 | 25.2 | 38.5 | 18.8 |
| 46.9 to 49.5 | 0.4 | 2.1 | 6.1 | 9.9 | 15.1 | 7.2 |
| 49.5 to 52.2 | 0.6 | 3.7 | 11.7 | 18.5 | 29.3 | 13.4 |
| 52.2 to 54.8 | 0.7 | 3.7 | 12.5 | 19.3 | 30.1 | 13.9 |
| 54.8 to 57.4 | 0.5 | 2.8 | 9.4 | 13.4 | 22.4 | 10.0 |
| 57.4 to 60.0 | 0.6 | 3.1 | 10.4 | 15.5 | 25.2 | 11.0 |
| 60.0 to 62.6 | 0.0 | 0.3 | 1.0 | 1.2 | 2.6 | 1.0 |
| 62.6 to 65.2 | 0.3 | 1.6 | 4.4 | 7.4 | 11.8 | 4.9 |
| 67.8 to 70.4 | 0.4 | 2.5 | 10.6 | 16.0 | 23.3 | 9.6 |
| 70.4 to 73.0 | 1.0 | 5.0 | 22.3 | 33.2 | 50.9 | 21.1 |
| 73.0 to 75.6 | 0.5 | 2.0 | 9.8 | 14.0 | 23.0 | 9.4 |
| 78.2 to 80.8 | 0.0 | 0.0 | 0.3 | 0.5 | 0.5 | 0.3 |
| 80.8 to 83.4 | 0.7 | 3.6 | 15.3 | 24.0 | 36.2 | 15.0 |
| 83.4 to 86.1 | 0.5 | 3.5 | 12.5 | 20.0 | 30.3 | 12.6 |
| 86.1 to 88.7 | 0.4 | 4.0 | 13.2 | 19.8 | 33.2 | 13.4 |
| 88.7 to 91.3 | 0.4 | 6.0 | 17.5 | 28.5 | 45.3 | 18.7 |
| 91.3 to 93.9 | 0.2 | 4.2 | 12.0 | 19.8 | 31.9 | 13.0 |
| 93.9 to 96.5 | 0.0 | 0.0 | 0.3 | 0.4 | 0.5 | 0.2 |
| 114.7 to 117.3 | 1.2 | 3.5 | 11.4 | 21.6 | 28.4 | 12.2 |
| 117.3 to 120.0 | 0.9 | 2.6 | 8.4 | 16.4 | 21.1 | 8.9 |
| 120.0 to 122.6 | 0.3 | 0.9 | 2.7 | 5.3 | 6.5 | 2.6 |
| 140.8 to 143.4 | 0.0 | 0.3 | 0.4 | 0.9 | 1.1 | 0.5 |
| 143.4 to 146.0 | 0.3 | 2.8 | 3.5 | 9.9 | 12.4 | 5.6 |
| 146.0 to 148.6 | 0.2 | 2.9 | 3.6 | 10.2 | 11.7 | 5.5 |
| 148.6 to 151.3 | 0.1 | 1.8 | 2.3 | 6.4 | 8.5 | 3.7 |
| 151.3 to 153.9 | 0.1 | 1.9 | 2.4 | 6.8 | 8.6 | 3.8 |
| 153.9 to 156.5 | 0.1 | 2.1 | 2.5 | 7.1 | 8.7 | 3.9 |
| 156.5 to 159.1 | 0.0 | 0.4 | 0.5 | 1.5 | 2.1 | 0.9 |
| 159.1 to 161.7 | 0.1 | 1.1 | 1.4 | 3.8 | 5.2 | 2.2 |
| 161.7 to 164.3 | 0.1 | 1.3 | 1.7 | 5.5 | 6.3 | 2.9 |
| 164.3 to 166.9 | 0.2 | 2.2 | 2.5 | 6.7 | 9.1 | 4.0 |
| 166.9 to 169.5 | 0.1 | 1.1 | 1.4 | 3.9 | 5.4 | 2.3 |
| 169.5 to 172.1 | 0.1 | 1.2 | 1.6 | 4.6 | 6.4 | 2.6 |
| 172.1 to 174.7 | 0.1 | 1.7 | 2.0 | 5.7 | 7.1 | 3.2 |
| 174.7 to 177.3 | 0.1 | 1.2 | 1.4 | 3.9 | 5.7 | 2.4 |
| 177.3 to 179.9 | 0.1 | 1.4 | 1.4 | 4.0 | 5.5 | 2.4 |
| 179.9 to 182.5 | 0.0 | 0.0 | 0.0 | 0.1 | 0.1 | 0.0 |

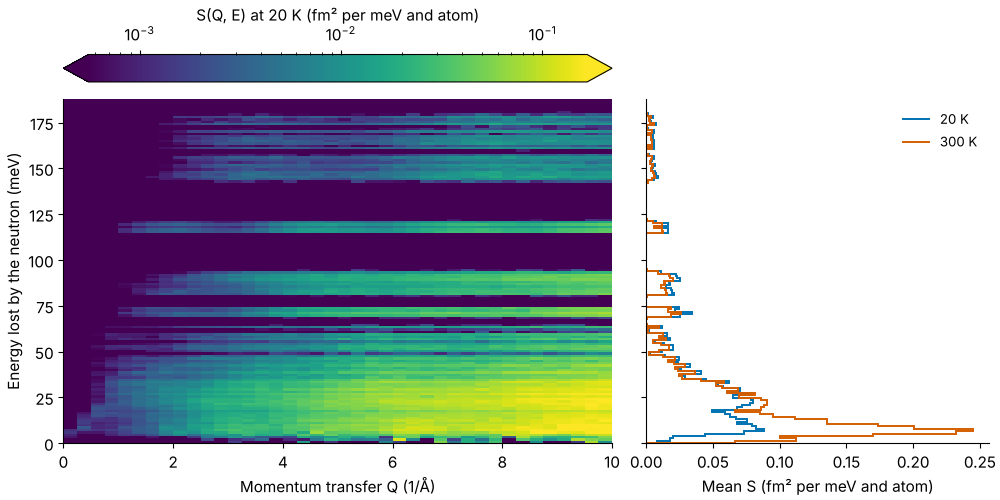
The coherent one-phonon scattering by a powder of S75 at 20 K (left, on a logarithmic scale), and its mean over Q from 2 to 10 1/Å at two temperatures (right). The speckle comes from sampling 100 vectors in each shell of Q.

These are the peaks of the mean spectrum at 20 K. A peak is a bin, 1.30 meV wide, that stands over three combined standard errors above the dip between it and any higher one. The search starts after the first bin that lies wholly above 0.1 THz, and at most the ten highest are listed.

| Energy (meV) | THz | S (fm² per meV and atom) | Standard error of S over ten batches of directions |
| --- | --- | --- | --- |
| 7.2 | 1.73 | 0.0880 | ±0.0011 |
| 12.4 | 3.00 | 0.0751 | ±0.0008 |
| 22.8 | 5.52 | 0.0799 | ±0.0012 |
| 26.7 | 6.46 | 0.0791 | ±0.0009 |
| 29.3 | 7.09 | 0.0701 | ±0.0010 |
| 33.2 | 8.04 | 0.0616 | ±0.0012 |
| 38.5 | 9.30 | 0.0409 | ±0.0010 |
| 42.4 | 10.25 | 0.0327 | ±0.0009 |
| 71.1 | 17.18 | 0.0343 | ±0.0008 |
| 89.3 | 21.60 | 0.0257 | ±0.0005 |

### Limits

As a test, six supercells were drawn from the harmonic phonons' own distribution of displacements, with zero-point motion. This is the rms force that the harmonic constants miss in them, as a share of the whole, at the first of 100, 300 and 600 K where it passes 40%. The test's supercell is smaller than the phonons', and has harmonic constants of its own. A large share need not shift an element's mean frequency much.

| T (K) | All atoms of S75 | B | O | Sb | Lu |
| --- | --- | --- | --- | --- | --- |
| 600 | 33% | 27% | 35% | 43% | 34% |

The bars cover the sampling alone. Incoherent scattering, absorption, scattering by several phonons and the modes' widths are left out, as is which Q and E an instrument can reach. With the force constants interpolated between the supercell's own wave vectors, S75 has imaginary modes down to 0.06i THz, which are left out of any sum that meets them. At q = (−1/23, −1/23, 1/23) in the conventional cell's reciprocal axes, interpolation gives 0.06i THz, and a supercell that holds that wave vector gives 0.26 THz. So that mode is an artefact of the interpolation. For Sb in S75 43% of the rms force isn't harmonic at 600 K, so that element's motion is rough from there. No separate long-range electric term is added to the phonons, so the splitting of longitudinal from transverse optical modes is missing at Γ and rough near it. Neutrons are strongly absorbed by natural B, and that absorption is left out.

## Powder patterns and thermal motion of polymorph S75

DFT here is VASP in r²SCAN+rVV10.

The phonons here are calculated in the learned interatomic potential that was used for the structure search.

A powder pattern is how a laboratory would recognise the phase. The lines' places follow from the cell by Bragg's law, λ = 2d sin θ, and their strengths from the structure factor F = Σ f·exp(−2π² g·U·g)·exp(2πi g·r), summed over the atoms. Here g is the reciprocal vector of length 1/d, r an atom's place, U its tensor of mean square displacements, and f its scattering strength. For X-rays f starts at the atomic number and falls with sin θ/λ, and for neutrons it's a fixed length, which doesn't grow with the atomic number. Both come from standard tables for neutral, natural atoms. The wavelength is set to λ = 1.5406 Å (copper Kα₁) throughout.

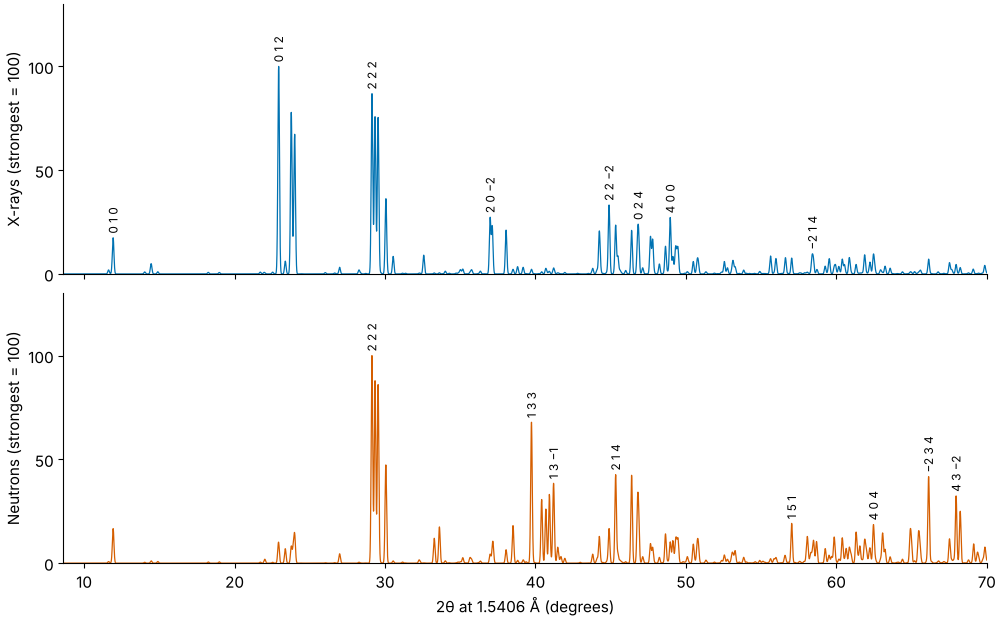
The calculated powder pattern of S75, for X-rays (top) and neutrons (bottom). Lines are given a full width of 0.12°, and some strong peaks are labelled, in the conventional cell of S75, by the reflection that adds the most at their top.

### Polymorph S75

DFT's static cell, in P1, has a = 8.030, b = 8.216 and c = 8.318 Å, with α = 68.7°, β = 72.5° and γ = 70.0°. The thermal strain comes from the learned potential's phonons in twelve strained cells. To first order it is the elastic compliance times Σ E·γ/V, where E is a mode's energy with its zero-point part, γ its Grüneisen tensor and V the volume. At 300 K that gives 0.59%, 0.36% and 0.20% along a, b and c. The cell then has a = 8.077, b = 8.246 and c = 8.334 Å, with α = 68.6°, β = 72.6° and γ = 70.0°, which is 1.2% larger in volume. The fractional coordinates are left as DFT's.

#### Thermal motion

An atom of mass m has U = Σ E·e·e*/(m·ω²), averaged over the mesh's wave vectors and summed over the branches, where E is a mode's energy with its zero-point part and e the atom's part of its eigenvector. These come from the learned potential's harmonic phonons, on a mesh of 8×8×8. A finite mesh misses a little of the longest waves' motion. At 300 K the distinct sites have the following, in Å², with B = 8π²U for the mean.

| Element and Wyckoff letter | x | y | z | Least U | Middle | Greatest | Mean U | B |
| --- | --- | --- | --- | --- | --- | --- | --- | --- |
| B a | 0.3616 | 0.7713 | 0.8671 | 0.0060 | 0.0067 | 0.0081 | 0.0070 | 0.55 |
| B a | 0.6550 | 0.2167 | 0.6409 | 0.0056 | 0.0066 | 0.0099 | 0.0073 | 0.58 |
| B a | 0.1318 | 0.2342 | 0.6331 | 0.0052 | 0.0071 | 0.0094 | 0.0073 | 0.57 |
| B a | 0.8739 | 0.7576 | 0.8655 | 0.0057 | 0.0067 | 0.0088 | 0.0071 | 0.56 |
| B a | 0.8651 | 0.7688 | 0.3650 | 0.0060 | 0.0064 | 0.0080 | 0.0068 | 0.54 |
| B a | 0.1367 | 0.2461 | 0.1292 | 0.0063 | 0.0064 | 0.0103 | 0.0077 | 0.61 |
| B a | 0.6430 | 0.2221 | 0.1413 | 0.0051 | 0.0071 | 0.0109 | 0.0077 | 0.61 |
| B a | 0.3669 | 0.7511 | 0.3820 | 0.0062 | 0.0075 | 0.0101 | 0.0079 | 0.63 |
| O a | 0.2203 | 0.7678 | 0.0146 | 0.0056 | 0.0066 | 0.0153 | 0.0092 | 0.72 |
| O a | 0.0262 | 0.2319 | 0.2912 | 0.0052 | 0.0110 | 0.0205 | 0.0122 | 0.97 |
| O a | 0.6757 | 0.3836 | 0.5312 | 0.0057 | 0.0075 | 0.0201 | 0.0111 | 0.88 |
| O a | 0.3874 | 0.9326 | 0.7624 | 0.0055 | 0.0109 | 0.0181 | 0.0115 | 0.91 |
| O a | 0.9621 | 0.6042 | 0.3311 | 0.0058 | 0.0074 | 0.0177 | 0.0103 | 0.81 |
| O a | 0.7257 | 0.0624 | 0.5923 | 0.0066 | 0.0076 | 0.0100 | 0.0081 | 0.64 |
| O a | 0.2676 | 0.2701 | 0.4945 | 0.0051 | 0.0087 | 0.0170 | 0.0103 | 0.81 |
| O a | 0.5264 | 0.6811 | 0.2860 | 0.0059 | 0.0152 | 0.0334 | 0.0182 | 1.44 |
| O a | 0.7437 | 0.6738 | 0.8887 | 0.0060 | 0.0095 | 0.0177 | 0.0111 | 0.87 |
| O a | 0.0350 | 0.1134 | 0.6693 | 0.0062 | 0.0068 | 0.0132 | 0.0087 | 0.69 |
| O a | 0.6054 | 0.2874 | 0.2834 | 0.0059 | 0.0068 | 0.0134 | 0.0087 | 0.69 |
| O a | 0.8380 | 0.8811 | 0.9535 | 0.0056 | 0.0084 | 0.0141 | 0.0094 | 0.74 |
| O a | 0.7205 | 0.7642 | 0.5082 | 0.0058 | 0.0069 | 0.0156 | 0.0094 | 0.74 |
| O a | 0.5419 | 0.2200 | 0.8045 | 0.0053 | 0.0085 | 0.0263 | 0.0134 | 1.06 |
| O a | 0.1537 | 0.4177 | 0.0221 | 0.0056 | 0.0079 | 0.0198 | 0.0111 | 0.88 |
| O a | 0.9081 | 0.9282 | 0.2740 | 0.0062 | 0.0083 | 0.0129 | 0.0091 | 0.72 |
| O a | 0.4617 | 0.6043 | 0.8400 | 0.0061 | 0.0080 | 0.0197 | 0.0113 | 0.89 |
| O a | 0.2211 | 0.0966 | 0.0710 | 0.0067 | 0.0118 | 0.0168 | 0.0118 | 0.93 |
| O a | 0.7732 | 0.2604 | 0.0001 | 0.0051 | 0.0096 | 0.0169 | 0.0105 | 0.83 |
| O a | 0.0347 | 0.7226 | 0.7431 | 0.0059 | 0.0067 | 0.0165 | 0.0097 | 0.77 |
| O a | 0.2131 | 0.6974 | 0.3977 | 0.0066 | 0.0125 | 0.0163 | 0.0118 | 0.93 |
| O a | 0.5376 | 0.1063 | 0.1715 | 0.0057 | 0.0067 | 0.0198 | 0.0107 | 0.85 |
| O a | 0.0909 | 0.3158 | 0.7688 | 0.0065 | 0.0070 | 0.0174 | 0.0103 | 0.82 |
| O a | 0.3317 | 0.8856 | 0.4546 | 0.0065 | 0.0074 | 0.0144 | 0.0094 | 0.75 |
| Sb a | 0.7510 | 0.4618 | 0.2676 | 0.0051 | 0.0061 | 0.0069 | 0.0060 | 0.48 |
| Sb a | 0.7294 | 0.5315 | 0.7415 | 0.0048 | 0.0069 | 0.0078 | 0.0065 | 0.52 |
| Sb a | 0.2418 | 0.4773 | 0.7602 | 0.0055 | 0.0062 | 0.0072 | 0.0063 | 0.50 |
| Sb a | 0.2319 | 0.5406 | 0.2434 | 0.0052 | 0.0076 | 0.0078 | 0.0069 | 0.54 |
| Sb a | 0.5241 | 0.9846 | 0.9993 | 0.0054 | 0.0057 | 0.0142 | 0.0085 | 0.67 |
| Lu a | 0.0165 | 0.0373 | 0.9676 | 0.0053 | 0.0061 | 0.0075 | 0.0063 | 0.50 |
| Lu a | 0.0255 | 0.9689 | 0.4860 | 0.0049 | 0.0060 | 0.0065 | 0.0058 | 0.46 |
| Lu a | 0.5063 | 0.0324 | 0.4813 | 0.0048 | 0.0053 | 0.0060 | 0.0054 | 0.42 |

| T (K) | Mean U of B | Mean U of O | Mean U of Sb | Mean U of Lu |
| --- | --- | --- | --- | --- |
| 0 | 0.0029 | 0.0036 | 0.0012 | 0.0010 |
| 100 | 0.0038 | 0.0050 | 0.0025 | 0.0021 |
| 200 | 0.0055 | 0.0077 | 0.0046 | 0.0039 |
| 300 | 0.0073 | 0.0107 | 0.0068 | 0.0058 |
| 400 | 0.0093 | 0.0139 | 0.0091 | 0.0077 |
| 600 | 0.0133 | 0.0203 | 0.0135 | 0.0115 |
| 900 | 0.0195 | 0.0302 | 0.0202 | 0.0173 |

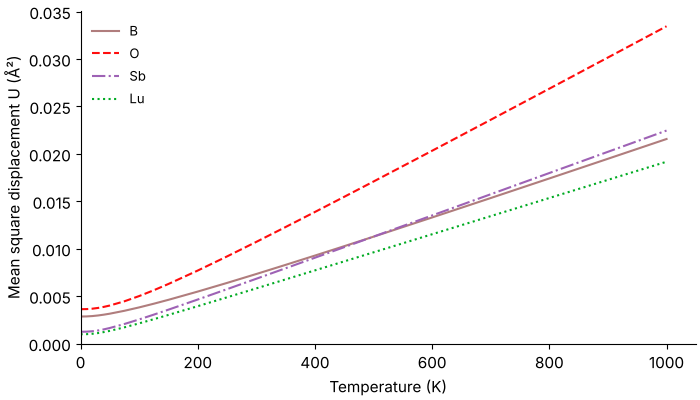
The harmonic mean square displacement along one direction in S75, averaged over directions and over each element's atoms. What remains at 0 K is zero-point motion.

#### The strongest X-ray line, worked through

For 0 1 2, d = 3.8747 Å, so 2θ = 22.93° and sin θ/λ = 0.1290 per Å. Each element's sum is over its atoms in the calculated cell of 40, and holds their phases and thermal factors.

| Element | f (electrons) | Sum, real part | Imaginary part |
| --- | --- | --- | --- |
| B | 3.62 | −7.926 | −0.097 |
| O | 6.81 | −4.707 | 2.560 |
| Sb | 45.40 | 4.938 | 0.123 |
| Lu | 64.86 | 2.894 | −0.562 |

Adding f times each sum gives |F| = 351.4 electrons. The line's strength is |F|² times the number of equivalent reflections, 2, times the Lorentz and polarisation factor (1 + cos²2θ)/(sin²θ·cos θ) = 47.7. Neutrons have the same form without the factor 1 + cos²2θ.

#### Lines

From 2θ = 3.1° to 70°, 171 distinct reflections reach 1% of the strongest for X-rays or for neutrons. These are the 150 strongest. Reflections that overlap are listed apart.

| h k l | d (Å) | 2θ (°) | Equivalents | X-ray F (electrons) | X-ray strength (strongest = 100) | Neutron F (fm) | Neutron strength (strongest = 100) |
| --- | --- | --- | --- | --- | --- | --- | --- |
| 0 0 1 | 7.6068 | 11.62 | 2 | 25.6 | 2.1 | 4.1 | 0.8 |
| 1 0 0 | 7.4384 | 11.89 | 2 | 27.2 | 2.3 | 6.1 | 1.6 |
| 0 1 0 | 7.4111 | 11.93 | 2 | 75.8 | 17.8 | 19.0 | 15.6 |
| 1 1 1 | 6.1260 | 14.45 | 2 | 46.0 | 4.4 | 5.0 | 0.7 |
| 1 −1 1 | 3.8805 | 22.90 | 2 | 130.2 | 13.8 | 18.4 | 4.0 |
| 0 1 2 | 3.8747 | 22.93 | 2 | 351.4 | 100.0 | 23.7 | 6.7 |
| 0 0 2 | 3.8034 | 23.37 | 2 | 92.4 | 6.6 | 24.6 | 6.9 |
| 2 1 0 | 3.7407 | 23.77 | 2 | 339.0 | 86.4 | 26.7 | 7.9 |
| 2 0 0 | 3.7192 | 23.91 | 2 | 104.6 | 8.1 | 26.3 | 7.6 |
| 0 2 0 | 3.7056 | 24.00 | 2 | 314.6 | 72.9 | 34.0 | 12.6 |
| 2 1 2 | 3.3018 | 26.98 | 2 | 78.7 | 3.6 | 22.8 | 4.5 |
| 0 2 2 | 3.1544 | 28.27 | 2 | 63.7 | 2.1 | 7.5 | 0.4 |
| 2 2 2 | 3.0630 | 29.13 | 2 | 440.2 | 94.7 | 115.0 | 100.0 |
| 2 2 0 | 3.0563 | 29.20 | 2 | 93.2 | 4.2 | 9.5 | 0.7 |
| 0 1 −2 | 3.0420 | 29.34 | 2 | 416.5 | 83.6 | 108.6 | 87.9 |
| 2 −1 0 | 3.0215 | 29.54 | 2 | 419.5 | 83.5 | 108.0 | 85.9 |
| 2 0 2 | 2.9711 | 30.05 | 2 | 270.6 | 33.5 | 81.4 | 47.2 |
| −1 2 1 | 2.9680 | 30.09 | 2 | 129.9 | 7.7 | 6.1 | 0.3 |
| 1 2 −1 | 2.9246 | 30.54 | 2 | 146.0 | 9.4 | 12.4 | 1.1 |
| 1 3 1 | 2.7468 | 32.57 | 2 | 161.9 | 10.1 | 4.5 | 0.1 |
| 3 1 1 | 2.6906 | 33.27 | 2 | 37.9 | 0.5 | 45.2 | 12.0 |
| 1 −2 1 | 2.6640 | 33.61 | 2 | 41.2 | 0.6 | 55.0 | 17.5 |
| 1 0 3 | 2.5607 | 35.01 | 2 | 79.3 | 2.1 | 9.8 | 0.5 |
| 3 2 1 | 2.5496 | 35.17 | 2 | 87.8 | 2.5 | 21.5 | 2.5 |
| 2 3 2 | 2.5169 | 35.64 | 2 | 43.3 | 0.6 | 21.5 | 2.4 |
| 3 0 1 | 2.5091 | 35.76 | 2 | 76.4 | 1.8 | 16.7 | 1.4 |
| 2 0 −2 | 2.4285 | 36.99 | 2 | 319.6 | 29.8 | 29.8 | 4.3 |
| 0 3 2 | 2.4196 | 37.13 | 2 | 294.9 | 25.1 | 26.8 | 3.5 |
| 2 −1 2 | 2.4165 | 37.18 | 2 | 21.0 | 0.1 | 41.3 | 8.2 |
| 2 3 0 | 2.3632 | 38.05 | 2 | 292.6 | 23.4 | 37.5 | 6.5 |
| 2 −2 0 | 2.3364 | 38.50 | 2 | 78.4 | 1.6 | 50.9 | 11.7 |
| 0 2 −2 | 2.3350 | 38.52 | 2 | 58.1 | 0.9 | 39.3 | 7.0 |
| −2 1 2 | 2.3182 | 38.81 | 2 | 119.0 | 3.7 | 17.4 | 1.3 |
| 2 1 −2 | 2.2974 | 39.18 | 2 | 116.2 | 3.5 | 12.5 | 0.7 |
| 1 3 3 | 2.2672 | 39.72 | 2 | 56.2 | 0.8 | 91.3 | 35.5 |
| 1 0 −3 | 2.2662 | 39.74 | 2 | 83.3 | 1.7 | 89.0 | 33.7 |
| 3 0 −1 | 2.2302 | 40.41 | 2 | 55.0 | 0.7 | 86.3 | 30.7 |
| −1 3 1 | 2.2156 | 40.69 | 2 | 112.5 | 3.0 | 80.0 | 26.1 |
| 3 3 1 | 2.2035 | 40.92 | 2 | 72.4 | 1.2 | 89.6 | 32.4 |
| 3 2 3 | 2.1904 | 41.18 | 2 | 69.3 | 1.1 | 63.0 | 15.9 |
| 1 3 −1 | 2.1885 | 41.22 | 2 | 98.6 | 2.2 | 79.3 | 25.1 |
| 1 −1 3 | 2.1753 | 41.48 | 2 | 50.5 | 0.6 | 43.6 | 7.5 |
| 3 1 3 | 2.1645 | 41.70 | 2 | 17.0 | 0.1 | 28.3 | 3.1 |
| 3 −1 1 | 2.1519 | 41.95 | 2 | 60.7 | 0.8 | 24.6 | 2.3 |
| 1 1 −3 | 2.0651 | 43.80 | 2 | 121.3 | 2.9 | 34.7 | 4.3 |
| −3 1 1 | 2.0522 | 44.09 | 2 | 92.3 | 1.7 | 25.3 | 2.3 |
| −2 2 2 | 2.0455 | 44.24 | 2 | 339.3 | 22.5 | 60.3 | 12.8 |
| 3 3 3 | 2.0420 | 44.32 | 2 | 92.7 | 1.7 | 8.9 | 0.3 |
| 2 4 2 | 2.0181 | 44.88 | 2 | 304.9 | 17.6 | 41.6 | 6.0 |
| 2 2 −2 | 2.0171 | 44.90 | 2 | 326.5 | 20.2 | 56.8 | 11.1 |
| 2 1 4 | 1.9990 | 45.33 | 2 | 374.6 | 26.0 | 112.4 | 42.7 |
| 1 −3 1 | 1.9928 | 45.48 | 2 | 225.6 | 9.3 | 37.2 | 4.6 |
| 0 1 4 | 1.9871 | 45.62 | 2 | 100.0 | 1.8 | 19.6 | 1.3 |
| 4 2 2 | 1.9716 | 46.00 | 2 | 101.8 | 1.9 | 11.9 | 0.5 |
| 4 1 2 | 1.9558 | 46.39 | 2 | 364.4 | 23.3 | 114.4 | 42.5 |
| 2 −2 2 | 1.9403 | 46.78 | 2 | 305.0 | 16.0 | 88.0 | 24.8 |
| 0 2 4 | 1.9374 | 46.86 | 2 | 328.1 | 18.5 | 78.0 | 19.4 |
| 4 1 0 | 1.9269 | 47.13 | 2 | 138.9 | 3.3 | 31.2 | 3.1 |
| 2 3 4 | 1.9072 | 47.64 | 2 | 346.3 | 19.8 | 54.9 | 9.3 |
| 0 0 4 | 1.9017 | 47.79 | 2 | 331.6 | 18.1 | 47.8 | 7.0 |
| 1 4 3 | 1.8852 | 48.24 | 2 | 182.0 | 5.3 | 30.3 | 2.8 |
| 4 2 0 | 1.8703 | 48.64 | 2 | 306.4 | 14.8 | 68.7 | 14.1 |
| 4 0 0 | 1.8596 | 48.94 | 2 | 320.6 | 16.0 | 39.5 | 4.6 |
| 4 3 2 | 1.8586 | 48.97 | 2 | 315.7 | 15.5 | 45.1 | 6.0 |
| 0 4 0 | 1.8528 | 49.13 | 2 | 243.3 | 9.1 | 60.2 | 10.7 |
| 2 −3 0 | 1.8466 | 49.31 | 2 | 273.2 | 11.4 | 46.4 | 6.3 |
| −1 3 3 | 1.8447 | 49.36 | 2 | 159.8 | 3.9 | 45.8 | 6.1 |
| 3 4 1 | 1.8427 | 49.42 | 2 | 187.7 | 5.4 | 29.7 | 2.6 |
| 0 3 −2 | 1.8406 | 49.48 | 2 | 267.7 | 10.9 | 58.7 | 10.0 |
| 4 0 2 | 1.8196 | 50.09 | 2 | 89.2 | 1.2 | 32.5 | 3.0 |
| 1 −2 3 | 1.8061 | 50.49 | 2 | 213.9 | 6.6 | 56.7 | 9.0 |
| 3 −2 1 | 1.7975 | 50.75 | 2 | 200.3 | 5.7 | 53.3 | 7.9 |
| 3 3 −1 | 1.7950 | 50.82 | 2 | 175.6 | 4.4 | 48.1 | 6.4 |
| −1 4 1 | 1.7400 | 52.55 | 2 | 223.9 | 6.6 | 38.6 | 3.9 |
| 3 −1 3 | 1.7336 | 52.76 | 2 | 157.1 | 3.2 | 26.6 | 1.9 |
| 0 1 −4 | 1.7247 | 53.05 | 2 | 114.9 | 1.7 | 37.6 | 3.7 |
| 1 4 −1 | 1.7224 | 53.13 | 2 | 226.3 | 6.6 | 36.2 | 3.4 |
| 2 3 −2 | 1.7188 | 53.25 | 2 | 106.4 | 1.5 | 32.4 | 2.7 |
| 4 3 0 | 1.7179 | 53.28 | 2 | 137.3 | 2.4 | 36.9 | 3.5 |
| 4 −1 0 | 1.7014 | 53.84 | 2 | 128.1 | 2.1 | 33.1 | 2.8 |
| 4 2 4 | 1.6509 | 55.63 | 2 | 282.6 | 9.3 | 25.6 | 1.6 |
| 2 5 2 | 1.6448 | 55.85 | 2 | 68.4 | 0.5 | 29.3 | 2.0 |
| 2 −1 4 | 1.6413 | 55.98 | 2 | 264.8 | 8.0 | 32.2 | 2.5 |
| 4 3 4 | 1.6256 | 56.57 | 2 | 79.7 | 0.7 | 32.5 | 2.5 |
| 4 −1 2 | 1.6243 | 56.62 | 2 | 271.9 | 8.3 | 27.4 | 1.7 |
| 1 5 1 | 1.6136 | 57.03 | 2 | 277.4 | 8.5 | 90.4 | 18.9 |
| 2 −3 2 | 1.5883 | 58.02 | 2 | 71.1 | 0.5 | 48.5 | 5.3 |
| −3 1 3 | 1.5867 | 58.09 | 2 | 75.6 | 0.6 | 65.3 | 9.6 |
| −1 4 3 | 1.5817 | 58.29 | 2 | 32.7 | 0.1 | 43.8 | 4.3 |
| −2 1 4 | 1.5794 | 58.38 | 2 | 281.5 | 8.3 | 24.4 | 1.3 |
| 3 2 5 | 1.5786 | 58.41 | 2 | 42.7 | 0.2 | 33.0 | 2.4 |
| 0 4 4 | 1.5772 | 58.47 | 2 | 258.6 | 6.9 | 22.1 | 1.1 |
| 3 1 −3 | 1.5767 | 58.49 | 2 | 61.7 | 0.4 | 63.5 | 9.0 |
| 1 5 3 | 1.5721 | 58.68 | 2 | 76.3 | 0.6 | 67.0 | 9.9 |
| 2 0 −4 | 1.5712 | 58.72 | 2 | 136.3 | 1.9 | 17.1 | 0.6 |
| 3 5 3 | 1.5582 | 59.25 | 2 | 189.4 | 3.6 | 26.5 | 1.5 |
| 3 3 5 | 1.5581 | 59.26 | 2 | 53.6 | 0.3 | 47.5 | 4.9 |
| 4 0 −2 | 1.5531 | 59.47 | 2 | 137.3 | 1.9 | 1.5 | 0.0 |
| 1 0 5 | 1.5524 | 59.50 | 2 | 26.3 | 0.1 | 30.9 | 2.1 |
| 4 1 −2 | 1.5515 | 59.54 | 2 | 266.3 | 7.1 | 27.6 | 1.6 |
| 5 2 3 | 1.5480 | 59.69 | 2 | 12.8 | 0.0 | 38.5 | 3.2 |
| 3 5 1 | 1.5441 | 59.85 | 2 | 86.0 | 0.7 | 64.7 | 9.0 |
| −3 3 1 | 1.5440 | 59.85 | 2 | 159.8 | 2.5 | 10.7 | 0.2 |
| 3 4 −1 | 1.5438 | 59.86 | 2 | 32.2 | 0.1 | 38.6 | 3.2 |
| 0 5 2 | 1.5418 | 59.95 | 2 | 202.1 | 4.0 | 23.2 | 1.2 |
| 1 3 −3 | 1.5370 | 60.15 | 2 | 187.3 | 3.4 | 24.0 | 1.2 |
| 4 4 4 | 1.5315 | 60.39 | 2 | 284.5 | 7.8 | 73.8 | 11.5 |
| 4 4 0 | 1.5282 | 60.54 | 2 | 226.4 | 4.9 | 26.5 | 1.5 |
| 5 3 3 | 1.5255 | 60.65 | 2 | 29.1 | 0.1 | 57.1 | 6.8 |
| 0 2 −4 | 1.5210 | 60.85 | 2 | 227.2 | 4.9 | 55.5 | 6.4 |
| 2 5 0 | 1.5209 | 60.86 | 2 | 175.6 | 2.9 | 1.4 | 0.0 |
| −2 2 4 | 1.5196 | 60.92 | 2 | 129.6 | 1.6 | 29.3 | 1.8 |
| 5 0 1 | 1.5180 | 60.99 | 2 | 69.4 | 0.5 | 39.5 | 3.3 |
| 4 −2 0 | 1.5108 | 61.31 | 2 | 232.2 | 5.0 | 73.3 | 11.1 |
| 1 −3 3 | 1.5107 | 61.32 | 2 | 7.9 | 0.0 | 41.3 | 3.5 |
| 3 −3 1 | 1.5085 | 61.41 | 2 | 36.3 | 0.1 | 29.3 | 1.8 |
| 5 1 3 | 1.5052 | 61.56 | 2 | 62.2 | 0.4 | 61.1 | 7.7 |
| 2 5 4 | 1.4986 | 61.86 | 2 | 231.6 | 4.9 | 49.6 | 5.0 |
| 2 1 −4 | 1.4979 | 61.90 | 2 | 254.9 | 5.9 | 57.3 | 6.7 |
| 3 −2 3 | 1.4957 | 62.00 | 2 | 61.4 | 0.3 | 54.8 | 6.1 |
| −3 2 3 | 1.4919 | 62.17 | 2 | 100.6 | 0.9 | 33.9 | 2.3 |
| −4 1 2 | 1.4905 | 62.24 | 2 | 256.2 | 5.9 | 55.2 | 6.2 |
| 4 2 −2 | 1.4862 | 62.44 | 2 | 157.8 | 2.2 | 38.1 | 2.9 |
| 4 0 4 | 1.4856 | 62.47 | 2 | 289.6 | 7.5 | 87.1 | 15.2 |
| −2 4 2 | 1.4840 | 62.54 | 2 | 204.1 | 3.7 | 37.3 | 2.8 |
| 1 4 5 | 1.4730 | 63.06 | 2 | 77.0 | 0.5 | 56.9 | 6.4 |
| −1 1 5 | 1.4725 | 63.08 | 2 | 30.5 | 0.1 | 64.7 | 8.3 |
| 4 5 2 | 1.4693 | 63.24 | 2 | 217.7 | 4.1 | 56.8 | 6.4 |
| 2 4 −2 | 1.4623 | 63.57 | 2 | 187.2 | 3.0 | 39.3 | 3.0 |
| 5 4 3 | 1.4457 | 64.39 | 2 | 116.3 | 1.1 | 31.5 | 1.9 |
| 5 1 −1 | 1.4355 | 64.91 | 2 | 57.0 | 0.3 | 76.6 | 11.2 |
| 1 0 −5 | 1.4355 | 64.91 | 2 | 84.1 | 0.6 | 30.1 | 1.7 |
| 2 −2 4 | 1.4340 | 64.98 | 2 | 82.7 | 0.6 | 66.7 | 8.5 |
| 4 −2 2 | 1.4250 | 65.44 | 2 | 77.9 | 0.5 | 74.6 | 10.5 |
| −1 5 1 | 1.4238 | 65.51 | 2 | 51.8 | 0.2 | 38.8 | 2.8 |
| 5 4 1 | 1.4236 | 65.52 | 2 | 80.7 | 0.5 | 60.2 | 6.8 |
| 1 −1 5 | 1.4221 | 65.60 | 2 | 149.1 | 1.8 | 40.8 | 3.1 |
| −2 3 4 | 1.4118 | 66.13 | 2 | 294.7 | 6.9 | 146.0 | 39.5 |
| 5 0 3 | 1.4116 | 66.14 | 2 | 98.1 | 0.8 | 29.3 | 1.6 |
| 2 2 6 | 1.3862 | 67.52 | 2 | 279.8 | 5.9 | 79.2 | 11.3 |
| 4 3 −2 | 1.3783 | 67.96 | 2 | 259.0 | 5.0 | 134.8 | 32.5 |
| 2 6 2 | 1.3734 | 68.23 | 2 | 200.5 | 3.0 | 114.4 | 23.2 |
| 2 3 6 | 1.3733 | 68.24 | 2 | 74.1 | 0.4 | 32.0 | 1.8 |
| −1 5 3 | 1.3583 | 69.10 | 2 | 189.3 | 2.6 | 33.2 | 1.9 |
| 3 5 5 | 1.3577 | 69.13 | 2 | 9.6 | 0.0 | 66.7 | 7.8 |
| 1 1 −5 | 1.3536 | 69.37 | 2 | 28.6 | 0.1 | 52.0 | 4.7 |
| 2 1 6 | 1.3521 | 69.46 | 2 | 51.0 | 0.2 | 30.4 | 1.6 |
| 4 −1 4 | 1.3474 | 69.74 | 2 | 60.4 | 0.3 | 30.4 | 1.6 |
| 6 2 2 | 1.3453 | 69.86 | 2 | 240.8 | 4.1 | 49.9 | 4.3 |
| 3 3 −3 | 1.3447 | 69.89 | 2 | 74.7 | 0.4 | 42.2 | 3.1 |

### Limits

As a test, six supercells were drawn from the harmonic phonons' own distribution of displacements, with zero-point motion. This is the rms force that the harmonic constants miss in them, as a share of the whole, at the first of 100, 300 and 600 K where it passes 40%. The test's supercell is smaller than the phonons', and has harmonic constants of its own. A large share need not shift an element's mean frequency much.

| T (K) | All atoms of S75 | B | O | Sb | Lu |
| --- | --- | --- | --- | --- | --- |
| 600 | 33% | 27% | 35% | 43% | 34% |

Texture, absorption, anomalous scattering and diffuse scattering are left out. Neutrons are strongly absorbed by natural B, and that absorption is left out. With the force constants interpolated between the supercell's own wave vectors, S75 has imaginary modes down to 0.06i THz, which are left out of any sum that meets them. At q = (−1/23, −1/23, 1/23) in the conventional cell's reciprocal axes, interpolation gives 0.06i THz, and a supercell that holds that wave vector gives 0.26 THz. So that mode is an artefact of the interpolation. For Sb in S75 43% of the rms force isn't harmonic at 600 K, so that element's motion is rough from there. No separate long-range electric term is added to the phonons, so the splitting of longitudinal from transverse optical modes is missing at Γ and rough near it.

DFT did not finish relaxing S75, so its peaks' angles, and their shifts in the learned potential's cell, are for a cell that isn't at DFT's minimum.

## Local structure and the atoms' vibrations of polymorph S75

The phonons here are calculated in the learned interatomic potential that was used for the structure search.

Total scattering and X-ray absorption fine structure see distances between atoms, blurred by vibration. Neighbours tend to move together, so the blur is less than their separate motions would give. For two atoms joined by the unit vector d, the mean square relative displacement is σ² = d·U₁·d + d·U₂·d − 2⟨(d·u₁)(d·u₂)⟩, where U is an atom's own mean square displacement and the last term is summed over all the phonons with their phases.

### Polymorph S75

The phonons are the learned potential's, from a supercell of 3480 atoms and a mesh of 8×8×8 wave vectors. Distances are those of its static structure, with no thermal expansion.

#### Near contacts

Each row is a set of contacts that symmetry makes equal, in the first shell of its two elements. Two elements are listed if their shortest distance is within 1.25 times the larger of their nearest-neighbour distances. A shell ends at the widest gap in their distances that begins within 1.35 times the shortest. σ² is in Å². The last column is the share of the two atoms' separate motion at 300 K that their moving together removes.

| Pair | Length (Å) | In the primitive cell | σ² at 20 K | σ² at 100 K | σ² at 200 K | σ² at 300 K | σ² at 450 K | σ² at 600 K | Correlation |
| --- | --- | --- | --- | --- | --- | --- | --- | --- | --- |
| B–O | 1.334 | 1 | 0.0019 | 0.0020 | 0.0020 | 0.0020 | 0.0021 | 0.0022 | 81% |
| B–O | 1.339 | 1 | 0.0020 | 0.0020 | 0.0020 | 0.0021 | 0.0022 | 0.0023 | 84% |
| B–O | 1.347 | 1 | 0.0020 | 0.0020 | 0.0020 | 0.0021 | 0.0022 | 0.0023 | 80% |
| B–O | 1.351 | 1 | 0.0021 | 0.0021 | 0.0021 | 0.0021 | 0.0022 | 0.0024 | 85% |
| B–O | 1.355 | 1 | 0.0021 | 0.0021 | 0.0021 | 0.0021 | 0.0022 | 0.0024 | 84% |
| B–O | 1.355 | 1 | 0.0021 | 0.0021 | 0.0021 | 0.0021 | 0.0022 | 0.0024 | 83% |
| B–O | 1.355 | 1 | 0.0020 | 0.0021 | 0.0021 | 0.0021 | 0.0022 | 0.0024 | 85% |
| B–O | 1.358 | 1 | 0.0021 | 0.0021 | 0.0022 | 0.0023 | 0.0024 | 0.0026 | 84% |
| B–O | 1.363 | 1 | 0.0021 | 0.0021 | 0.0021 | 0.0022 | 0.0023 | 0.0025 | 83% |
| B–O | 1.363 | 1 | 0.0022 | 0.0022 | 0.0023 | 0.0024 | 0.0026 | 0.0029 | 80% |
| B–O | 1.368 | 1 | 0.0022 | 0.0022 | 0.0023 | 0.0024 | 0.0026 | 0.0029 | 83% |
| B–O | 1.370 | 1 | 0.0022 | 0.0022 | 0.0022 | 0.0022 | 0.0024 | 0.0026 | 84% |
| B–O | 1.379 | 1 | 0.0022 | 0.0022 | 0.0022 | 0.0023 | 0.0024 | 0.0026 | 82% |
| B–O | 1.384 | 1 | 0.0022 | 0.0022 | 0.0022 | 0.0023 | 0.0024 | 0.0026 | 81% |
| B–O | 1.390 | 1 | 0.0023 | 0.0023 | 0.0023 | 0.0024 | 0.0025 | 0.0027 | 82% |
| B–O | 1.391 | 1 | 0.0023 | 0.0023 | 0.0023 | 0.0023 | 0.0025 | 0.0027 | 81% |
| B–O | 1.392 | 1 | 0.0023 | 0.0023 | 0.0023 | 0.0024 | 0.0026 | 0.0028 | 81% |
| B–O | 1.392 | 1 | 0.0023 | 0.0023 | 0.0023 | 0.0023 | 0.0025 | 0.0027 | 83% |
| B–O | 1.395 | 1 | 0.0023 | 0.0023 | 0.0024 | 0.0024 | 0.0026 | 0.0029 | 80% |
| B–O | 1.399 | 1 | 0.0023 | 0.0023 | 0.0024 | 0.0025 | 0.0026 | 0.0029 | 80% |
| B–O | 1.403 | 1 | 0.0024 | 0.0024 | 0.0024 | 0.0025 | 0.0026 | 0.0029 | 79% |
| B–O | 1.403 | 1 | 0.0023 | 0.0024 | 0.0024 | 0.0024 | 0.0026 | 0.0029 | 88% |
| B–O | 1.404 | 1 | 0.0024 | 0.0024 | 0.0025 | 0.0025 | 0.0028 | 0.0031 | 79% |
| B–O | 1.419 | 1 | 0.0025 | 0.0025 | 0.0025 | 0.0026 | 0.0028 | 0.0031 | 81% |
| Sb–O | 1.986 | 1 | 0.0021 | 0.0021 | 0.0023 | 0.0026 | 0.0032 | 0.0040 | 79% |
| Sb–O | 1.987 | 1 | 0.0020 | 0.0021 | 0.0023 | 0.0026 | 0.0033 | 0.0040 | 77% |
| Sb–O | 1.992 | 1 | 0.0021 | 0.0021 | 0.0023 | 0.0027 | 0.0034 | 0.0041 | 80% |
| Sb–O | 1.996 | 1 | 0.0021 | 0.0022 | 0.0024 | 0.0027 | 0.0034 | 0.0043 | 78% |
| Sb–O | 2.006 | 1 | 0.0021 | 0.0022 | 0.0025 | 0.0029 | 0.0036 | 0.0045 | 77% |
| Sb–O | 2.008 | 1 | 0.0021 | 0.0022 | 0.0024 | 0.0028 | 0.0036 | 0.0045 | 78% |
| Sb–O | 2.021 | 1 | 0.0022 | 0.0023 | 0.0025 | 0.0030 | 0.0038 | 0.0048 | 78% |
| Sb–O | 2.045 | 1 | 0.0023 | 0.0024 | 0.0028 | 0.0034 | 0.0044 | 0.0055 | 72% |
| Sb–O | 2.050 | 1 | 0.0026 | 0.0028 | 0.0036 | 0.0047 | 0.0064 | 0.0082 | 65% |
| Sb–O | 2.050 | 1 | 0.0024 | 0.0024 | 0.0028 | 0.0033 | 0.0043 | 0.0054 | 76% |
| Sb–O | 2.059 | 1 | 0.0023 | 0.0024 | 0.0028 | 0.0034 | 0.0044 | 0.0055 | 75% |
| Sb–O | 2.086 | 1 | 0.0028 | 0.0030 | 0.0038 | 0.0048 | 0.0065 | 0.0083 | 63% |
| Sb–O | 2.098 | 1 | 0.0027 | 0.0030 | 0.0038 | 0.0049 | 0.0066 | 0.0085 | 66% |
| Sb–O | 2.148 | 1 | 0.0032 | 0.0037 | 0.0049 | 0.0064 | 0.0089 | 0.0116 | 57% |
| Sb–O | 2.270 | 1 | 0.0063 | 0.0116 | 0.0203 | 0.0296 | 0.0436 | 0.0578 | −18% |
| Sb–O | 2.313 | 1 | 0.0060 | 0.0104 | 0.0179 | 0.0259 | 0.0381 | 0.0504 | −5% |
| Sb–O | 2.407 | 1 | 0.0053 | 0.0073 | 0.0115 | 0.0163 | 0.0237 | 0.0313 | 21% |
| Sb–O | 2.479 | 1 | 0.0048 | 0.0066 | 0.0103 | 0.0145 | 0.0210 | 0.0277 | 12% |
| Sb–O | 2.525 | 1 | 0.0050 | 0.0069 | 0.0109 | 0.0154 | 0.0224 | 0.0295 | 11% |
| Lu–O | 2.161 | 1 | 0.0024 | 0.0026 | 0.0030 | 0.0037 | 0.0049 | 0.0062 | 67% |
| Lu–O | 2.181 | 1 | 0.0029 | 0.0031 | 0.0037 | 0.0047 | 0.0064 | 0.0082 | 70% |
| Lu–O | 2.193 | 1 | 0.0027 | 0.0029 | 0.0036 | 0.0046 | 0.0062 | 0.0080 | 60% |
| Lu–O | 2.211 | 1 | 0.0031 | 0.0033 | 0.0041 | 0.0052 | 0.0072 | 0.0092 | 62% |
| Lu–O | 2.238 | 1 | 0.0026 | 0.0027 | 0.0033 | 0.0041 | 0.0055 | 0.0069 | 66% |
| Lu–O | 2.239 | 1 | 0.0025 | 0.0028 | 0.0035 | 0.0045 | 0.0061 | 0.0078 | 64% |
| Lu–O | 2.261 | 1 | 0.0031 | 0.0034 | 0.0043 | 0.0055 | 0.0076 | 0.0098 | 58% |
| Lu–O | 2.267 | 1 | 0.0028 | 0.0032 | 0.0042 | 0.0054 | 0.0075 | 0.0096 | 58% |
| Lu–O | 2.272 | 1 | 0.0028 | 0.0030 | 0.0038 | 0.0048 | 0.0065 | 0.0084 | 60% |
| Lu–O | 2.274 | 1 | 0.0030 | 0.0033 | 0.0041 | 0.0052 | 0.0071 | 0.0091 | 61% |
| Lu–O | 2.283 | 1 | 0.0031 | 0.0034 | 0.0042 | 0.0054 | 0.0074 | 0.0095 | 60% |
| Lu–O | 2.283 | 1 | 0.0031 | 0.0041 | 0.0060 | 0.0081 | 0.0116 | 0.0151 | 40% |
| Lu–O | 2.314 | 1 | 0.0041 | 0.0051 | 0.0074 | 0.0101 | 0.0144 | 0.0189 | 39% |
| Lu–O | 2.344 | 1 | 0.0036 | 0.0040 | 0.0053 | 0.0070 | 0.0097 | 0.0127 | 49% |
| Lu–O | 2.357 | 1 | 0.0034 | 0.0038 | 0.0050 | 0.0065 | 0.0091 | 0.0118 | 46% |
| Lu–O | 2.366 | 1 | 0.0038 | 0.0046 | 0.0067 | 0.0092 | 0.0132 | 0.0172 | 31% |
| Lu–O | 2.368 | 1 | 0.0034 | 0.0038 | 0.0052 | 0.0068 | 0.0096 | 0.0124 | 48% |
| Lu–O | 2.370 | 1 | 0.0032 | 0.0036 | 0.0047 | 0.0061 | 0.0085 | 0.0110 | 47% |
| Lu–O | 2.393 | 1 | 0.0043 | 0.0051 | 0.0072 | 0.0097 | 0.0139 | 0.0182 | 40% |
| Lu–O | 2.461 | 1 | 0.0044 | 0.0056 | 0.0085 | 0.0118 | 0.0170 | 0.0223 | 31% |
| Lu–O | 2.464 | 1 | 0.0041 | 0.0055 | 0.0085 | 0.0118 | 0.0171 | 0.0224 | 30% |

Where a shell is narrow, a measurement sees its thermal σ² and the static variance of its lengths added together. By kind, and split at any gap of over 0.2 Å, these are:

| Pair | Contacts in the primitive cell | Mean length (Å) | Static variance (Å²) | Thermal σ² at 20 K (Å²) | At 300 K | Range of lengths (Å) | Range of σ² at 300 K |
| --- | --- | --- | --- | --- | --- | --- | --- |
| B–O | 24 | 1.375 | 0.0005 | 0.0022 | 0.0023 | 1.334 to 1.419 | 0.0020 to 0.0026 |
| Sb–O | 19 | 2.133 | 0.0293 | 0.0032 | 0.0080 | 1.986 to 2.525 | 0.0026 to 0.0296 |
| Lu–O | 21 | 2.300 | 0.0069 | 0.0033 | 0.0067 | 2.161 to 2.464 | 0.0037 to 0.0118 |

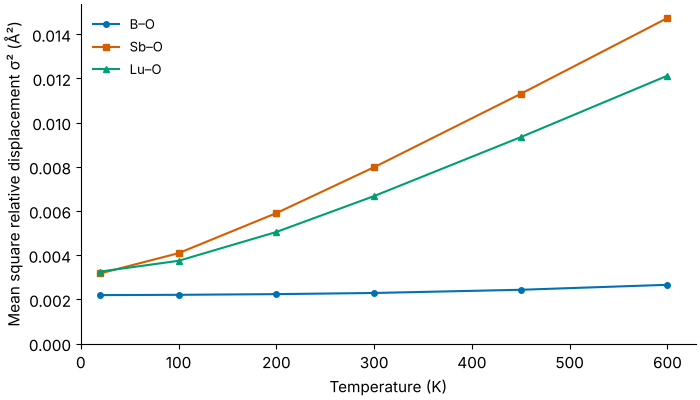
The mean σ² of each kind of near contact in S75. A stiff bond has a small value that rises slowly.

#### Pair distribution

Every pair within 13.5 Å adds a Gaussian of variance σ² at its distance. With ρᵢⱼ(r) the pairs of two elements per Å and per atom, each counted from both of its atoms, ρ the atoms per Å³ and w an element's weight, G(r) = Σ wᵢ·wⱼ·ρᵢⱼ(r)/(⟨w⟩²·r) − 4πr·ρ. Here ρ = 1/11.766. For X-rays w is taken as the atomic number, and for neutrons it is the natural element's scattering length in pymatgen's table. At 300 K, in 1/Å²:

| r (Å) | X-rays | neutrons |
| --- | --- | --- |
| 1.20 | −1.28 | −1.26 |
| 1.30 | −1.05 | 1.00 |
| 1.40 | −0.75 | 3.73 |
| 1.50 | −1.55 | −1.23 |
| 1.60 | −1.71 | −1.71 |
| 1.70 | −1.82 | −1.82 |
| 1.80 | −1.92 | −1.92 |
| 1.90 | −1.64 | −1.75 |
| 2.00 | 0.46 | −0.25 |
| 2.10 | −0.11 | −0.72 |
| 2.20 | 0.60 | −0.23 |
| 2.30 | 1.00 | 1.22 |
| 2.40 | 0.01 | 1.60 |
| 2.50 | −1.49 | −1.23 |
| 2.60 | −1.90 | −1.68 |
| 2.70 | −1.66 | −0.88 |
| 2.80 | −1.57 | −0.33 |
| 2.90 | −1.38 | 0.31 |
| 3.00 | −0.47 | 1.68 |
| 3.10 | −0.51 | 1.71 |
| 3.20 | −0.96 | 1.08 |
| 3.30 | −1.12 | 0.79 |
| 3.40 | −1.49 | 0.28 |
| 3.50 | −1.84 | −0.33 |
| 3.60 | −2.00 | −0.79 |
| 3.70 | −2.19 | −1.22 |
| 3.80 | −1.48 | −1.34 |
| 3.90 | 2.40 | −0.55 |
| 4.00 | 6.64 | 0.70 |
| 4.10 | 8.69 | 1.33 |
| 4.20 | 6.85 | 1.27 |
| 4.30 | 1.97 | 0.60 |
| 4.40 | −0.36 | 0.43 |
| 4.50 | 0.39 | 0.69 |
| 4.60 | 0.59 | 0.68 |
| 4.70 | 0.28 | 0.75 |
| 4.80 | 0.74 | 0.84 |
| 4.90 | 0.29 | 0.35 |
| 5.00 | −0.84 | −0.42 |
| 5.10 | −1.39 | −0.81 |
| 5.20 | −1.49 | −0.91 |
| 5.30 | −1.86 | −0.98 |
| 5.40 | −2.63 | −1.02 |
| 5.50 | −3.40 | −1.12 |
| 5.60 | −3.71 | −1.32 |
| 5.70 | −3.50 | −1.46 |
| 5.80 | −2.82 | −1.19 |
| 5.90 | −1.34 | −0.52 |
| 6.00 | 1.26 | −0.03 |
| 6.10 | 2.16 | 0.01 |
| 6.20 | 1.87 | 0.21 |
| 6.30 | 2.84 | 0.71 |
| 6.40 | 3.29 | 0.97 |
| 6.50 | 3.35 | 1.08 |
| 6.60 | 2.48 | 1.09 |
| 6.70 | 0.33 | 0.75 |
| 6.80 | −1.04 | 0.35 |
| 6.90 | −1.47 | 0.25 |
| 7.00 | −2.03 | 0.42 |
| 7.10 | −2.11 | 0.67 |
| 7.20 | −1.61 | 0.70 |
| 7.30 | −1.43 | 0.49 |
| 7.40 | −1.52 | 0.37 |
| 7.50 | −1.59 | 0.24 |
| 7.60 | −1.82 | −0.09 |
| 7.70 | −1.77 | −0.60 |
| 7.80 | −0.44 | −1.00 |
| 7.90 | 2.42 | −0.78 |
| 8.00 | 4.98 | −0.09 |

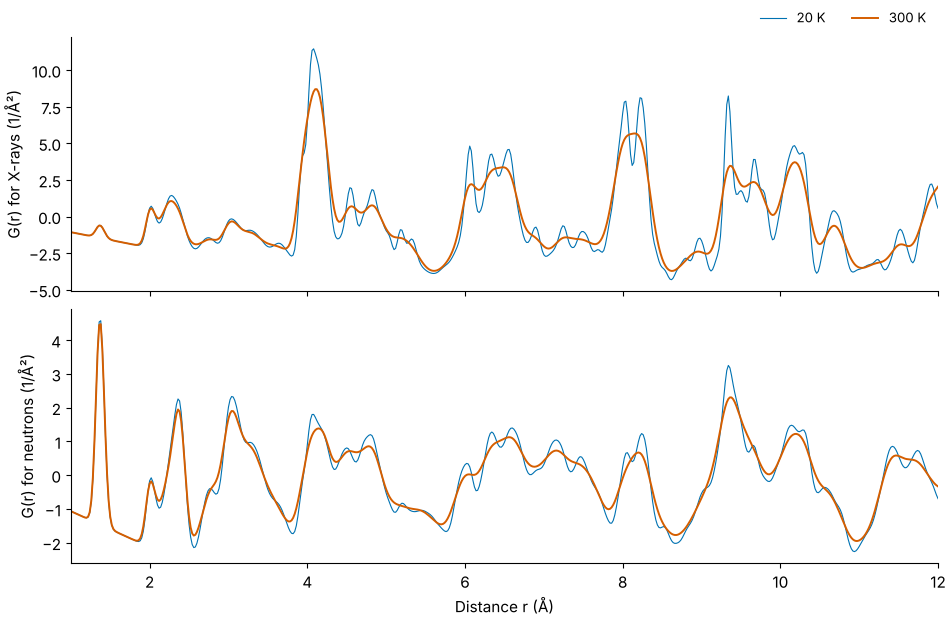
The reduced pair distribution function of S75 at 20 and 300 K, weighted for X-rays and for neutrons. The peaks' widths come from harmonic vibration alone, with no instrument's blur.

#### Kinetic energies and isotopes

An atom's kinetic energy K is half of its share of every mode's energy, and its mean force constant is its mass times its mean square angular frequency. K exceeds the classical 3kT/2 by an amount that, when hot, goes as the force constant over the mass, so among one element's sites the stiffest draws the heavy isotopes most. Modes too soft to count elsewhere are given their classical energy here. For a nominal isotope one unit heavier than the element's mean mass m, whether or not it has one, ln β = (K/kT − 3/2)/(m + 1), to first order in the mass. For the first site below at 300 K that is (88.866/25.852 − 1.5)/(10.81 + 1) = 164.05×10⁻³. Between two phases at equilibrium the difference of their 1000 ln β is the vibrational part of the fractionation, per thousand. In the heaviest elements the nucleus's size matters more.

| Element | Atoms | Nearest neighbour (Å) | K at 20 K (meV) | K at 300 K | K at 600 K | Force constant (N/m) | 1000 ln β at 300 K | At 600 K |
| --- | --- | --- | --- | --- | --- | --- | --- | --- |
| B | 1 | 1.339 | 83.183 | 88.866 | 109.399 | 616 | 164.05 | 52.15 |
| B | 1 | 1.355 | 83.844 | 89.447 | 109.796 | 624 | 165.96 | 52.80 |
| B | 1 | 1.347 | 83.872 | 89.597 | 110.033 | 631 | 166.45 | 53.19 |
| B | 1 | 1.363 | 82.698 | 88.455 | 109.063 | 608 | 162.71 | 51.60 |
| B | 1 | 1.355 | 83.343 | 88.907 | 109.307 | 612 | 164.19 | 52.00 |
| B | 1 | 1.358 | 83.785 | 89.520 | 109.843 | 625 | 166.20 | 52.88 |
| B | 1 | 1.334 | 84.624 | 90.375 | 110.692 | 647 | 169.00 | 54.27 |
| B | 1 | 1.351 | 84.473 | 90.154 | 110.459 | 641 | 168.27 | 53.88 |
| O | 1 | 1.403 | 46.303 | 59.082 | 89.255 | 316 | 46.20 | 13.31 |
| O | 1 | 1.358 | 44.633 | 58.919 | 89.486 | 329 | 45.83 | 13.57 |
| O | 1 | 1.379 | 46.670 | 59.899 | 89.948 | 339 | 48.06 | 14.10 |
| O | 1 | 1.339 | 44.017 | 58.785 | 89.612 | 336 | 45.53 | 13.72 |
| O | 1 | 1.391 | 46.229 | 59.263 | 89.447 | 323 | 46.61 | 13.53 |
| O | 1 | 1.355 | 46.327 | 59.303 | 89.680 | 334 | 46.71 | 13.79 |
| O | 1 | 1.347 | 44.410 | 58.687 | 89.440 | 329 | 45.30 | 13.52 |
| O | 1 | 1.351 | 41.166 | 57.596 | 88.870 | 314 | 42.82 | 12.87 |
| O | 1 | 1.370 | 45.585 | 59.490 | 89.788 | 336 | 47.13 | 13.92 |
| O | 1 | 1.363 | 46.396 | 59.385 | 89.689 | 333 | 46.89 | 13.80 |
| O | 1 | 1.384 | 47.724 | 60.191 | 90.051 | 340 | 48.73 | 14.22 |
| O | 1 | 1.363 | 44.211 | 58.112 | 88.955 | 313 | 43.99 | 12.97 |
| O | 1 | 1.395 | 45.015 | 58.262 | 88.809 | 305 | 44.34 | 12.80 |
| O | 1 | 1.392 | 45.195 | 58.836 | 89.224 | 317 | 45.64 | 13.28 |
| O | 1 | 1.399 | 45.890 | 59.127 | 89.350 | 320 | 46.30 | 13.42 |
| O | 1 | 1.355 | 44.303 | 58.209 | 89.067 | 317 | 44.22 | 13.10 |
| O | 1 | 1.390 | 44.891 | 58.609 | 89.085 | 313 | 45.13 | 13.12 |
| O | 1 | 1.368 | 42.992 | 57.630 | 88.645 | 304 | 42.90 | 12.62 |
| O | 1 | 1.334 | 45.557 | 59.503 | 90.025 | 348 | 47.16 | 14.19 |
| O | 1 | 1.404 | 44.387 | 57.753 | 88.467 | 295 | 43.18 | 12.41 |
| O | 1 | 1.403 | 46.170 | 59.318 | 89.473 | 323 | 46.74 | 13.56 |
| O | 1 | 1.392 | 46.101 | 59.237 | 89.461 | 324 | 46.56 | 13.54 |
| O | 1 | 1.419 | 46.047 | 58.890 | 89.098 | 311 | 45.77 | 13.13 |
| O | 1 | 1.355 | 46.707 | 60.004 | 90.174 | 348 | 48.30 | 14.36 |
| Sb | 1 | 1.987 | 15.245 | 41.541 | 79.007 | 286 | 0.87 | 0.23 |
| Sb | 1 | 1.996 | 14.672 | 41.457 | 78.964 | 278 | 0.84 | 0.22 |
| Sb | 1 | 1.986 | 15.012 | 41.574 | 79.026 | 290 | 0.88 | 0.23 |
| Sb | 1 | 1.992 | 14.582 | 41.433 | 78.952 | 275 | 0.84 | 0.22 |
| Sb | 1 | 2.006 | 14.140 | 41.262 | 78.861 | 258 | 0.78 | 0.21 |
| Lu | 1 | 2.181 | 11.708 | 40.346 | 78.364 | 227 | 0.34 | 0.09 |
| Lu | 1 | 2.161 | 11.682 | 40.308 | 78.345 | 222 | 0.34 | 0.09 |
| Lu | 1 | 2.193 | 12.313 | 40.451 | 78.417 | 242 | 0.37 | 0.09 |

### Limits

As a test, six supercells were drawn from the harmonic phonons' own distribution of displacements, with zero-point motion. This is the rms force that the harmonic constants miss in them, as a share of the whole, at the first of 100, 300 and 600 K where it passes 40%. The test's supercell is smaller than the phonons', and has harmonic constants of its own. A large share need not shift an element's mean frequency much.

| T (K) | All atoms of S75 | B | O | Sb | Lu |
| --- | --- | --- | --- | --- | --- |
| 600 | 33% | 27% | 35% | 43% | 34% |

The motion is harmonic, so the peaks are symmetric. These values have no error bar of their own. With the force constants interpolated between the supercell's own wave vectors, S75 has imaginary modes down to 0.06i THz, which are left out of any sum that meets them. At q = (−1/23, −1/23, 1/23) in the conventional cell's reciprocal axes, interpolation gives 0.06i THz, and a supercell that holds that wave vector gives 0.26 THz. So that mode is an artefact of the interpolation. For Sb in S75 43% of the rms force isn't harmonic at 600 K, so that element's motion is rough from there. No separate long-range electric term is added to the phonons, so the splitting of longitudinal from transverse optical modes is missing at Γ and rough near it. Neutrons are strongly absorbed by natural B, and that absorption is left out.

## Optical properties of Lu3B8Sb5O24 in polymorph S75

It is one ordered structure, in space group P1.

#### Set-up

The cell has 40 atoms, and these vectors in Å, which fix the axes x, y and z and all fractional coordinates: a₁ = (8.0296, -0.0001, -0.0024); a₂ = (2.8152, 7.7190, 0.0009); a₃ = (2.4971, 2.3084, 7.5906). The ground state is that of r²SCAN+rVV10 in VASP, at 600 eV on a 3×3×3 mesh, with 318 valence electrons.

```
       N       E                     dE             d eps       ncg     rms          rms(c)
DAV:   1    -0.534163145168E+03   -0.53416E+03   -0.84434E+00  9960   0.232E+01    0.264E+00
DAV:   2    -0.534152168724E+03    0.10976E-01   -0.14934E+00  9256   0.189E+01    0.130E+00
DAV:   3    -0.534160331634E+03   -0.81629E-02   -0.28067E-01  9848   0.862E+00    0.664E-01
DAV:   4    -0.534186327979E+03   -0.25996E-01   -0.25710E-01  9600   0.438E+00    0.632E-01
DAV:   5    -0.534199344223E+03   -0.13016E-01   -0.15051E-01  9816   0.375E+00    0.369E-01
DAV:   6    -0.534210167208E+03   -0.10823E-01   -0.11472E-01 10608   0.195E+00    0.201E-01
DAV:   7    -0.534214151325E+03   -0.39841E-02   -0.46320E-02 10280   0.178E+00    0.105E-01
DAV:   8    -0.534215773793E+03   -0.16225E-02   -0.17787E-02 10280   0.111E+00    0.113E-01
DAV:   9    -0.534217035817E+03   -0.12620E-02   -0.13663E-02  9608   0.660E-01    0.720E-02
DAV:  10    -0.534217456334E+03   -0.42052E-03   -0.54311E-03  8992   0.514E-01    0.587E-02
DAV:  11    -0.534217492579E+03   -0.36245E-04   -0.17564E-03  8536   0.426E-01    0.290E-02
DAV:  12    -0.534217549454E+03   -0.56875E-04   -0.12470E-03  7440   0.211E-01    0.207E-02
DAV:  13    -0.534217585037E+03   -0.35583E-04   -0.78296E-04  7360   0.174E-01    0.162E-02
DAV:  14    -0.534217583064E+03    0.19724E-05   -0.19221E-04  6688   0.143E-01    0.148E-02
DAV:  15    -0.534217605020E+03   -0.21956E-04   -0.17699E-04  6696   0.825E-02    0.115E-02
DAV:  16    -0.534217592723E+03    0.12297E-04   -0.63018E-05  6112   0.839E-02    0.827E-03
DAV:  17    -0.534217602896E+03   -0.10173E-04   -0.50709E-05  5696   0.484E-02
   1 F= -.53421760E+03 E0= -.53421760E+03  d E =-.520118E-55
```

Its density was then held while many empty bands were found on other meshes. ε₂ is the sum of the squared dipoles of all the vertical transitions at each energy, integrated by tetrahedra, and ε₁ follows from it by the Kramers–Kronig relation. This treats electrons and holes as independent, so it has no excitons, no local fields and no transitions that need a phonon. These are the optical run's main settings.

```
ENCUT = 600
NBANDS = 301
ISMEAR = -5
SIGMA = 0.03
METAGGA = R2SCAN
LUSE_VDW = True
BPARAM = 11.95
CPARAM = 0.0093
ICHARG = 11
LOPTICS = True
OMEGAMAX = 120
NEDOS = 12001
CSHIFT = 1e-06
```

#### Convergence

On the 2×2×2 mesh VASP's real part begins with the static tensor:

```
  frequency dependent      REAL DIELECTRIC FUNCTION (independent particle, no local field effects) density-density
     E(ev)        X           Y           Z          XY          YZ          ZX
    0.000000    3.867347    3.991405    3.906205    0.053886    0.010018   -0.076638
```

On the 3×3×3 mesh VASP's real part begins with the static tensor:

```
  frequency dependent      REAL DIELECTRIC FUNCTION (independent particle, no local field effects) density-density
     E(ev)        X           Y           Z          XY          YZ          ZX
    0.000000    3.864286    3.994816    3.907699    0.055131    0.011209   -0.076386
```

| Mesh | Distinct points | Bands | Complete to (eV) | Least direct gap (eV) | ε₁(0) along x | Along y | Along z | Mean |
| --- | --- | --- | --- | --- | --- | --- | --- | --- |
| 2×2×2 | 8 | 304 | 23.77 | 4.074 | 3.867 | 3.991 | 3.906 | 3.922 |
| 3×3×3 | 14 | 304 | 23.6 | 4.074 | 3.864 | 3.995 | 3.908 | 3.922 |

A run is complete up to its top band's lowest level, measured from the valence top. VASP rounds the number of bands up to suit its processors, so two meshes can have unlike numbers. The finer mesh is the one used from here on. As a check, the static limit was also summed directly from the dipoles at the mesh's points, as ε = 1 + (8π e²/V) Σ w r²/ΔE, where r² is the squared dipole as a mean over x, y and z, with e² = 14.400 eV Å, V = 470.49 Å³ and w each point's weight with its spins. That gives 3.922, against 3.922 from VASP. Up to 21 eV, where both runs are complete, this sum is 3.739 on the coarser mesh and 3.737 on the finer. The table shows how this sum and the oscillator strengths build up with the transitions' energy.

| Up to (eV) | ε₁(0) so far | Electrons' worth of strength |
| --- | --- | --- |
| 5 | 1.185 | 1.38 |
| 6 | 1.551 | 5.15 |
| 7 | 1.945 | 10.84 |
| 8 | 2.308 | 17.80 |
| 9 | 2.583 | 24.56 |
| 10 | 2.795 | 31.09 |
| 11 | 2.968 | 37.57 |
| 12 | 3.108 | 43.88 |
| 14 | 3.325 | 56.28 |
| 16 | 3.481 | 68.20 |
| 18 | 3.599 | 79.83 |
| 20 | 3.698 | 92.01 |
| 22 | 3.769 | 102.58 |
| 24 | 3.813 | 110.52 |
| 26 | 3.838 | 115.71 |
| 28 | 3.849 | 118.51 |
| 30 | 3.854 | 119.89 |
| all | 3.922 | 151.73 |

A complete set of bands would give about the cell's 318 electrons, so 166 are missing, all in transitions above 23.6 eV. One electron's strength at the energy ΔE adds (4π e² ħ²/mV)/ΔE² = 2.93 eV²/ΔE² to the static permittivity. So the permittivity here is too low, by at most 166 × 2.93/23.6² = 0.87, and by less as far as those transitions lie higher.

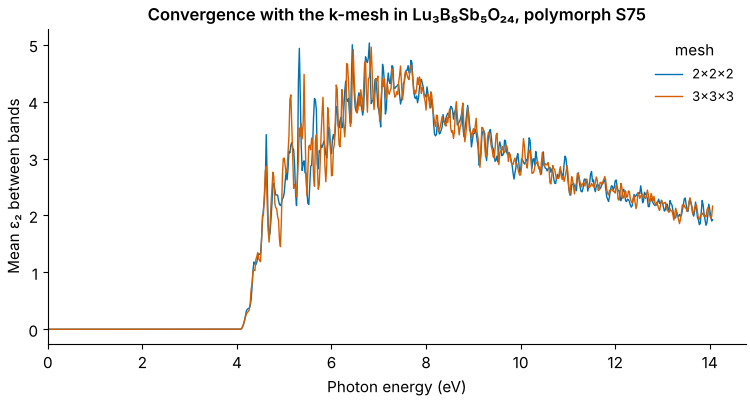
The mean ε₂ of transitions between bands on each k-mesh, as calculated, with no shift and no further smoothing.

#### The gap

The band edges were sought on the finer mesh and in a further run at the held density, at Γ and at the band edges' own points. These are VASP's levels in eV round the gap, where the edges and the least direct gap lie.

```
 k-point     2 :       0.3333    0.3333    0.0000
  band No.  band energies     occupation
    158       2.9474      2.00000
    159       3.2348      2.00000
    160       7.3722      0.00000
    161       7.5643      0.00000
 k-point     3 :       0.0000    0.3333    0.0000
  band No.  band energies     occupation
    158       2.9102      2.00000
    159       3.1730      2.00000
    160       7.2876      0.00000
    161       7.4701      0.00000
 k-point     1 :       0.0000    0.0000    0.0000
  band No.  band energies     occupation
    158       3.0145      2.00000
    159       3.2327      2.00000
    160       7.3068      0.00000
    161       7.5007      0.00000
```

So r²SCAN+rVV10 has the valence top at (0.333, 0.333, 0) and the conduction bottom at (0, 0.333, 0), and its gap is 7.2876 − 3.2348 = 4.053 eV. The least direct gap is 4.074 eV, at Γ.

A semilocal functional tends to make gaps too narrow, so the levels were calculated again in the hybrid HSE06. A gap needs fewer k-points than a spectrum does. It was run at 500 eV on a 2×2×2 mesh, with the band edges' own points added at no weight where the mesh lacks them. r²SCAN was run first with the same settings and no rVV10, to give the starting orbitals and a gap to compare with.

```
 k-point     4 :       0.5000    0.5000    0.0000
  band No.  band energies     occupation
    158       2.9723      2.00000
    159       3.2517      2.00000
    160       7.4743      0.00000
    161       7.6199      0.00000
 k-point    10 :       0.0000    0.3333    0.0000
  band No.  band energies     occupation
    158       2.9223      2.00000
    159       3.1863      2.00000
    160       7.3357      0.00000
    161       7.5196      0.00000
 k-point     1 :       0.0000    0.0000    0.0000
  band No.  band energies     occupation
    158       3.0260      2.00000
    159       3.2454      2.00000
    160       7.3537      0.00000
    161       7.5461      0.00000
```

Its gap is 7.3357 − 3.2517 = 4.084 eV, and its least direct gap among these few points 4.108 eV. The hybrid then took these settings and cycles.

```
ENCUT = 500
NBANDS = 184
GGA = PE
LHFCALC = True
HFSCREEN = 0.20787
PRECFOCK = Fast
```

```
       N       E                     dE             d eps       ncg     rms          rms(c)
DAV:   1    -0.361192388631E+03   -0.36119E+03   -0.40167E+00  5416   0.833E+01    0.208E+00
DAV:   2    -0.361456092333E+03   -0.26370E+00   -0.26372E+00  6936   0.105E+01    0.125E+00
DAV:   3    -0.361486755821E+03   -0.30663E-01   -0.34436E-01  6144   0.369E+00    0.129E+00
DAV:   4    -0.361483660596E+03    0.30952E-02   -0.56648E-02  6272   0.138E+00    0.948E-01
DAV:   5    -0.361482245973E+03    0.14146E-02   -0.22134E-02  5712   0.962E-01    0.720E-01
DAV:   6    -0.361480961385E+03    0.12846E-02   -0.52408E-03  4192   0.728E-01    0.556E-01
DAV:   7    -0.361480034579E+03    0.92681E-03   -0.18861E-03  2984   0.612E-01    0.413E-01
DAV:   8    -0.361479565418E+03    0.46916E-03   -0.14428E-03  2624   0.483E-01    0.307E-01
DAV:   9    -0.361479320988E+03    0.24443E-03   -0.84475E-04  2320   0.496E-01
   1 F= -.36147932E+03 E0= -.36147932E+03  d E =-.503610E-28
```

These are its levels at every point that was run.

```
 k-point     1 :       0.0000    0.0000    0.0000
  band No.  band energies     occupation
    158       2.4745      2.00000
    159       2.7217      2.00000
    160       7.6268      0.00000
    161       7.8053      0.00000
 k-point     2 :       0.5000    0.0000    0.0000
  band No.  band energies     occupation
    158       2.4434      2.00000
    159       2.7163      2.00000
    160       7.7376      0.00000
    161       7.8954      0.00000
 k-point     3 :       0.0000    0.5000    0.0000
  band No.  band energies     occupation
    158       2.2964      2.00000
    159       2.6211      2.00000
    160       7.6121      0.00000
    161       7.7727      0.00000
 k-point     4 :       0.5000    0.5000    0.0000
  band No.  band energies     occupation
    158       2.4013      2.00000
    159       2.7266      2.00000
    160       7.7464      0.00000
    161       7.8778      0.00000
 k-point     5 :       0.0000    0.0000    0.5000
  band No.  band energies     occupation
    158       2.3666      2.00000
    159       2.5796      2.00000
    160       7.7817      0.00000
    161       7.8751      0.00000
 k-point     6 :       0.5000    0.0000    0.5000
  band No.  band energies     occupation
    158       2.2838      2.00000
    159       2.6097      2.00000
    160       7.9037      0.00000
    161       8.0040      0.00000
 k-point     7 :       0.0000    0.5000    0.5000
  band No.  band energies     occupation
    158       2.3408      2.00000
    159       2.5975      2.00000
    160       7.7946      0.00000
    161       7.8509      0.00000
 k-point     8 :       0.5000    0.5000    0.5000
  band No.  band energies     occupation
    158       2.3740      2.00000
    159       2.6677      2.00000
    160       7.7920      0.00000
    161       7.9662      0.00000
 k-point     9 :       0.3333    0.3333    0.0000
  band No.  band energies     occupation
    158       2.3974      2.00000
    159       2.7223      2.00000
    160       7.6830      0.00000
    161       7.8798      0.00000
 k-point    10 :       0.0000    0.3333    0.0000
  band No.  band energies     occupation
    158       2.3639      2.00000
    159       2.6591      2.00000
    160       7.6018      0.00000
    161       7.7815      0.00000
```

The valence top lies at (0.5, 0.5, 0) and the conduction bottom at (0, 0.333, 0), so the gap is 7.6018 − 2.7266 = 4.875 eV. Among these points the least direct gap is 4.905 eV, at Γ. At the same settings the hybrid thus changes the gap by +0.791 eV. Those settings, with no rVV10, a lower cutoff and fewer points, take the gap from r²SCAN+rVV10's 4.053 to 4.084 eV, which no error bar here covers. Against the gap of the spectrum's own bands, HSE06's lies 4.8752 − 4.0528 = 0.8224 eV higher. Moving all their empty levels up by that puts their least direct gap at 4.074 + 0.822 = 4.90 eV.

For an error bar both were run again on a 1×1×1 mesh. First r²SCAN, then HSE06:

```
 k-point     2 :       0.3333    0.3333    0.0000
  band No.  band energies     occupation
    158       2.9626      2.00000
    159       3.2467      2.00000
    160       7.4155      0.00000
    161       7.6096      0.00000
 k-point     3 :       0.0000    0.3333    0.0000
  band No.  band energies     occupation
    158       2.9260      2.00000
    159       3.1873      2.00000
    160       7.3339      0.00000
    161       7.5194      0.00000
```

```
 k-point     2 :       0.3333    0.3333    0.0000
  band No.  band energies     occupation
    158       2.3924      2.00000
    159       2.7212      2.00000
    160       7.6813      0.00000
    161       7.8771      0.00000
 k-point     3 :       0.0000    0.3333    0.0000
  band No.  band energies     occupation
    158       2.3335      2.00000
    159       2.6285      2.00000
    160       7.6084      0.00000
    161       7.7846      0.00000
```

Here the gaps are 7.3339 − 3.2467 = 4.087 eV and 7.6084 − 2.7212 = 4.887 eV, so the hybrid's change is +0.800 eV. HSE06's gaps on the two meshes differ by |4.8752 − 4.8872| = 0.0120 eV.

Heavy atoms' orbitals make up part of the band edges, so r²SCAN was also run with spinors and spin–orbit coupling, self-consistently on a 2×2×2 mesh with the band edges' own points added. Without the coupling it gave edges that are already printed above. These are the edges with it, where each level holds one electron.

```
 k-point     4 :       0.5000    0.5000    0.0000
  band No.  band energies     occupation
    315       2.9725      1.00000
    316       2.9725      1.00000
    317       3.2513      1.00000
    318       3.2513      1.00000
    319       7.4118      0.00000
    320       7.4118      0.00000
    321       7.5445      0.00000
    322       7.5445      0.00000
 k-point    10 :       0.0000    0.3333    0.0000
  band No.  band energies     occupation
    315       2.9196      1.00000
    316       2.9246      1.00000
    317       3.1819      1.00000
    318       3.1887      1.00000
    319       7.2694      0.00000
    320       7.2974      0.00000
    321       7.4550      0.00000
    322       7.4900      0.00000
```

The gap goes from 7.3357 − 3.2517 = 4.084 eV to 7.2694 − 3.2513 = 4.018 eV, a change of -0.066 eV. Added to HSE06's gap, that gives 4.81 eV. The spectrum below leaves the coupling out.

#### Which transitions are allowed

A transition's oscillator strength along an axis is f = ΔE |r|² / (ħ²/2m), with r the dipole between its two states, read from VASP's file WAVEDER. It is added up over degenerate levels, for one spin. ħ²/2m is 3.810 eV Å². Here and below, physical constants are CODATA's. V1 is the highest filled band and C1 the lowest empty one. Here a transition counts as allowed if f reaches 0.05 along some axis, as forbidden if it stays under 0.001, and as weak in between. These are the lowest at the points of the further run, among those from at most the 11 highest filled bands to at most the 7 lowest empty ones, with r²SCAN+rVV10's own energies.

At Γ:

| ΔE (eV) | From | To | r² along x, y, z (Å²) | f along x | f along y | f along z | Kind |
| --- | --- | --- | --- | --- | --- | --- | --- |
| 4.074 | V1 (O p 62% and Sb s 21%) | C1 (Sb p 50% and O p 23%) | 0.0258, 0.0001, 0.0011 | 0.0276 | 0.0001 | 0.0011 | weak |
| 4.268 | V1 (O p 62% and Sb s 21%) | C2 (Sb p 51%, O p 26% and O s 11%) | 0.0026, 0.2878, 0.0418 | 0.0030 | 0.3224 | 0.0469 | allowed |
| 4.292 | V2 (O p 63%, Sb s 20% and Sb p 11%) | C1 (Sb p 50% and O p 23%) | 0.1133, 0.0322, 0.0241 | 0.1277 | 0.0363 | 0.0272 | allowed |
| 4.486 | V2 (O p 63%, Sb s 20% and Sb p 11%) | C2 (Sb p 51%, O p 26% and O s 11%) | 0.0710, 0.0004, 0.0018 | 0.0836 | 0.0005 | 0.0021 | allowed |
| 4.503 | V1 (O p 62% and Sb s 21%) | C3 (Sb p 48%, O p 22% and O s 12%) | 0.0016, 0.0390, 0.0236 | 0.0019 | 0.0461 | 0.0279 | weak |
| 4.519 | V3 (O p 60% and Sb s 22%) | C1 (Sb p 50% and O p 23%) | 0.2587, 0.0895, 0.0572 | 0.3069 | 0.1062 | 0.0678 | allowed |
| 4.671 | V4 (O p 62%, Sb s 19% and Sb p 12%) | C1 (Sb p 50% and O p 23%) | 0.0030, 0.0064, 0.0266 | 0.0037 | 0.0079 | 0.0326 | weak |
| 4.713 | V3 (O p 60% and Sb s 22%) | C2 (Sb p 51%, O p 26% and O s 11%) | 0.0000, 0.0159, 0.0123 | 0.0000 | 0.0197 | 0.0153 | weak |
| 4.721 | V2 (O p 63%, Sb s 20% and Sb p 11%) | C3 (Sb p 48%, O p 22% and O s 12%) | 0.0141, 0.0827, 0.1008 | 0.0175 | 0.1025 | 0.1249 | allowed |
| 4.804 | V1 (O p 62% and Sb s 21%) | C4 (Sb p 55% and O p 23%) | 0.0201, 0.0000, 0.0000 | 0.0253 | 0.0000 | 0.0000 | weak |
| 4.865 | V4 (O p 62%, Sb s 19% and Sb p 12%) | C2 (Sb p 51%, O p 26% and O s 11%) | 0.1608, 0.0015, 0.1323 | 0.2053 | 0.0020 | 0.1689 | allowed |
| 4.947 | V1 (O p 62% and Sb s 21%) | C5 (Sb p 57% and O p 19%) | 0.0346, 0.1849, 0.1204 | 0.0449 | 0.2400 | 0.1563 | allowed |

At (0.333, 0.333, 0):

| ΔE (eV) | From | To | r² along x, y, z (Å²) | f along x | f along y | f along z | Kind |
| --- | --- | --- | --- | --- | --- | --- | --- |
| 4.137 | V1 (O p 63%, Sb s 20% and Sb p 10%) | C1 (Sb p 52% and O p 22%) | 0.0066, 0.0465, 0.0608 | 0.0072 | 0.0505 | 0.0660 | allowed |
| 4.330 | V1 (O p 63%, Sb s 20% and Sb p 10%) | C2 (Sb p 50% and O p 23%) | 0.0306, 0.1180, 0.0365 | 0.0347 | 0.1340 | 0.0415 | allowed |
| 4.425 | V2 (O p 63% and Sb s 20%) | C1 (Sb p 52% and O p 22%) | 0.0220, 0.1109, 0.0028 | 0.0255 | 0.1288 | 0.0032 | allowed |
| 4.473 | V1 (O p 63%, Sb s 20% and Sb p 10%) | C3 (Sb p 52%, O p 19% and O s 10%) | 0.0011, 0.0008, 0.2191 | 0.0013 | 0.0010 | 0.2572 | allowed |
| 4.554 | V3 (O p 62% and Sb s 20%) | C1 (Sb p 52% and O p 22%) | 0.1909, 0.0236, 0.0220 | 0.2281 | 0.0282 | 0.0262 | allowed |
| 4.617 | V2 (O p 63% and Sb s 20%) | C2 (Sb p 50% and O p 23%) | 0.1095, 0.0266, 0.0014 | 0.1327 | 0.0322 | 0.0017 | allowed |
| 4.643 | V1 (O p 63%, Sb s 20% and Sb p 10%) | C4 (Sb p 51% and O p 20%) | 0.0076, 0.0630, 0.0325 | 0.0093 | 0.0767 | 0.0396 | allowed |
| 4.682 | V4 (O p 64% and Sb s 17%) | C1 (Sb p 52% and O p 22%) | 0.0600, 0.0156, 0.0473 | 0.0737 | 0.0192 | 0.0582 | allowed |
| 4.746 | V3 (O p 62% and Sb s 20%) | C2 (Sb p 50% and O p 23%) | 0.0609, 0.0341, 0.0611 | 0.0759 | 0.0425 | 0.0761 | allowed |
| 4.760 | V2 (O p 63% and Sb s 20%) | C3 (Sb p 52%, O p 19% and O s 10%) | 0.0105, 0.1154, 0.0245 | 0.0131 | 0.1441 | 0.0306 | allowed |
| 4.874 | V4 (O p 64% and Sb s 17%) | C2 (Sb p 50% and O p 23%) | 0.0932, 0.0758, 0.0072 | 0.1192 | 0.0969 | 0.0092 | allowed |
| 4.886 | V1 (O p 63%, Sb s 20% and Sb p 10%) | C5 (Sb p 47% and O p 23%) | 0.0019, 0.0220, 0.0635 | 0.0024 | 0.0282 | 0.0814 | allowed |

At (0, 0.333, 0):

| ΔE (eV) | From | To | r² along x, y, z (Å²) | f along x | f along y | f along z | Kind |
| --- | --- | --- | --- | --- | --- | --- | --- |
| 4.115 | V1 (O p 62%, Sb s 20% and Sb p 10%) | C1 (Sb p 50%, O p 23% and O s 11%) | 0.0208, 0.0123, 0.0246 | 0.0225 | 0.0133 | 0.0265 | weak |
| 4.297 | V1 (O p 62%, Sb s 20% and Sb p 10%) | C2 (Sb p 49%, O p 24% and O s 12%) | 0.0052, 0.0907, 0.0355 | 0.0058 | 0.1023 | 0.0401 | allowed |
| 4.377 | V2 (O p 63% and Sb s 20%) | C1 (Sb p 50%, O p 23% and O s 11%) | 0.0738, 0.0124, 0.0132 | 0.0847 | 0.0143 | 0.0152 | allowed |
| 4.409 | V1 (O p 62%, Sb s 20% and Sb p 10%) | C3 (Sb p 49%, O p 21% and O s 12%) | 0.0036, 0.0389, 0.2131 | 0.0042 | 0.0451 | 0.2467 | allowed |
| 4.512 | V3 (O p 60% and Sb s 22%) | C1 (Sb p 50%, O p 23% and O s 11%) | 0.3273, 0.0661, 0.0316 | 0.3876 | 0.0783 | 0.0374 | allowed |
| 4.560 | V2 (O p 63% and Sb s 20%) | C2 (Sb p 49%, O p 24% and O s 12%) | 0.0745, 0.0567, 0.0084 | 0.0892 | 0.0679 | 0.0101 | allowed |
| 4.626 | V4 (O p 64%, Sb s 17% and Sb p 10%) | C1 (Sb p 50%, O p 23% and O s 11%) | 0.0091, 0.0009, 0.0238 | 0.0110 | 0.0011 | 0.0289 | weak |
| 4.672 | V2 (O p 63% and Sb s 20%) | C3 (Sb p 49%, O p 21% and O s 12%) | 0.0360, 0.0852, 0.0472 | 0.0441 | 0.1044 | 0.0578 | allowed |
| 4.694 | V3 (O p 60% and Sb s 22%) | C2 (Sb p 49%, O p 24% and O s 12%) | 0.0460, 0.0148, 0.0007 | 0.0566 | 0.0182 | 0.0009 | allowed |
| 4.746 | V1 (O p 62%, Sb s 20% and Sb p 10%) | C4 (Sb p 50%, O p 23% and O s 11%) | 0.0858, 0.0604, 0.0662 | 0.1069 | 0.0752 | 0.0824 | allowed |
| 4.807 | V3 (O p 60% and Sb s 22%) | C3 (Sb p 49%, O p 21% and O s 12%) | 0.0024, 0.0062, 0.0190 | 0.0030 | 0.0078 | 0.0240 | weak |
| 4.808 | V4 (O p 64%, Sb s 17% and Sb p 10%) | C2 (Sb p 49%, O p 24% and O s 12%) | 0.0656, 0.0359, 0.0672 | 0.0828 | 0.0453 | 0.0848 | allowed |

The lowest transition, at Γ, goes from O p 62% and Sb s 21% to Sb p 50% and O p 23%. It is weak, with f = 0.028 along x. The lowest allowed one at the points listed lies 0.063 eV higher, at (0.333, 0.333, 0).

#### The spectrum

These are rows of VASP's imaginary part, every 0.1 eV and then every 0.5, on the 3×3×3 mesh, from just under the gap, before any shift.

```
  frequency dependent IMAGINARY DIELECTRIC FUNCTION (independent particle, no local field effects) density-density
     E(ev)      X         Y         Z        XY        YZ        ZX
    3.800000    0.000000    0.000000    0.000000    0.000000    0.000000    0.000000
    3.900000    0.000000    0.000000    0.000000    0.000000    0.000000    0.000000
    4.000000    0.000000    0.000000    0.000000    0.000000    0.000000    0.000000
    4.100000    0.015025    0.013096    0.014691    0.001451   -0.012330    0.001812
    4.200000    0.240114    0.267695    0.322791    0.054120   -0.158845   -0.030964
    4.300000    0.680667    0.815107    0.674727    0.085991   -0.257660   -0.001080
    4.400000    0.689929    1.465119    1.611343    0.171566   -0.761239   -0.006986
    4.500000    1.304331    0.794783    1.401534    0.551649   -0.365211   -0.519870
    4.600000    4.801757    1.591611    2.064031    1.547043   -0.574166   -1.323240
    4.700000    2.695165    1.614564    1.192257    0.910076    0.169600   -0.319494
    4.800000    2.304657    2.200412    1.818609    0.785284    0.767030   -0.407730
    4.900000    1.688836    1.402974    1.465339    0.548221    0.652773    0.150454
    5.000000    3.020842    3.248046    2.846342    1.521660    1.270860    1.054002
    5.100000    4.439840    2.740650    3.037898    0.609069    0.964098    0.086419
    5.200000    2.192632    2.735914    2.352273   -0.325917   -0.007117    0.246342
    5.300000    3.771581    2.725651    2.407684    0.678150    0.566461    0.759146
    5.400000    2.921304    3.343936    3.164659   -0.282544   -0.156405    0.954375
    5.500000    2.054739    3.305603    3.045378   -0.311321   -0.924271    0.615886
    5.600000    2.580795    2.945346    4.669529   -0.223387   -0.354927    1.482958
    5.700000    2.879004    3.066485    2.745252    0.138820    0.053825    0.894641
    5.800000    3.248402    3.331957    4.782536    0.311611   -0.787311    1.316002
    5.900000    2.294552    2.805637    3.436581   -0.226816   -0.736772    0.667714
    6.000000    2.475797    2.484222    2.914425   -0.178209   -0.517666    0.427411
    6.100000    3.559802    4.669510    5.286459   -0.560424   -0.946359    0.915080
    6.200000    2.927421    3.568866    3.936983   -0.439329   -0.645929    0.727354
    6.300000    3.161462    4.072793    3.373863   -0.519056   -0.509478    0.371836
    6.400000    3.198573    3.964259    3.449948   -0.049776   -0.755069    0.766380
    6.500000    3.414969    4.674581    3.973679   -0.213404   -0.570343    0.183877
    6.600000    3.458002    5.061597    3.060219   -0.429881   -0.108629    0.046023
    6.700000    3.969622    5.451158    4.520966   -0.650102   -0.126487    0.462369
    6.800000    4.398903    5.295237    3.595535   -0.212045    0.187589   -0.624063
    6.900000    3.875931    4.172382    3.401211   -0.271475    0.257653   -0.702904
    7.000000    4.027429    4.300004    3.487653   -0.080407    0.115916   -0.657403
    7.100000    4.007594    4.578419    4.055329   -0.126401    0.426142   -0.863643
    7.200000    4.063368    4.686137    3.723503    0.286006    0.068399   -0.555038
    7.300000    4.071815    4.943744    4.169035    0.379607   -0.068515   -0.900240
    7.400000    3.990612    4.333731    3.809202   -0.015073    0.388350   -0.804725
    7.500000    3.954548    4.103814    3.953783   -0.153026    0.265673   -0.848904
    7.600000    4.371677    4.619912    4.421987   -0.045565    0.569866   -0.818259
    7.700000    4.592131    4.258490    4.697566   -0.267170    0.273855   -1.003743
    7.800000    3.918159    4.268802    4.385252   -0.477997    0.540509   -1.007866
    7.900000    3.900853    4.255802    4.183083    0.252727    0.439152   -0.600346
    8.000000    3.588953    3.869316    3.998782   -0.078583    0.387462   -0.574217
    8.100000    3.947958    4.501975    4.320637   -0.244557    0.525429   -0.773936
    8.200000    3.237883    3.568158    3.720540   -0.017490    0.262625   -0.825337
    8.300000    3.657809    3.655473    3.635537   -0.004067    0.190686   -0.573697
    8.400000    3.539574    3.374412    3.774104    0.112489    0.360264   -0.775676
    8.500000    3.876001    4.198548    3.647315    0.347520    0.248737   -0.505220
    8.600000    3.222134    3.982855    3.221047    0.061759   -0.087395   -0.433388
    8.700000    3.215577    3.710043    3.298704    0.049110    0.005693   -0.325525
    8.800000    3.428917    3.691683    3.223939   -0.030080    0.225068   -0.249974
    8.900000    3.640333    3.796765    3.576747   -0.292392    0.357889   -0.167975
    9.000000    3.612838    3.535245    3.530218   -0.152573    0.118417   -0.390891
    9.100000    3.356139    3.595865    3.213184    0.072961    0.146716   -0.175109
    9.200000    3.423481    3.710517    3.524515    0.089206    0.201499   -0.217242
    9.300000    3.261329    3.587266    3.428333    0.247547    0.322833   -0.181769
    9.400000    2.909842    3.208580    3.193634    0.058770    0.280589   -0.154302
    9.500000    3.507969    3.385791    3.546430    0.359561    0.144423   -0.454532
    9.600000    3.107442    2.821792    3.377860    0.105822    0.327717   -0.322965
    9.700000    3.352808    2.961399    3.433903    0.179173    0.225042   -0.428582
    9.800000    2.895899    2.849731    3.084686   -0.052063    0.143732   -0.298713
    9.900000    2.878596    3.028319    2.720611    0.032562    0.378901   -0.129777
   10.000000    2.836747    2.597988    2.709152   -0.112680    0.233727   -0.290515
   10.100000    3.055215    2.901573    2.996431    0.028276    0.263583   -0.177953
   10.200000    3.157133    3.016329    3.232934    0.068170    0.290340   -0.089429
   10.300000    2.944008    2.683978    3.024283   -0.047884    0.382659   -0.293931
   10.400000    3.099028    2.689414    2.992545   -0.327984    0.263278   -0.319632
   10.500000    2.768913    2.872948    2.957355   -0.055541    0.073692   -0.165153
   10.600000    2.633771    2.797536    3.023952   -0.028368   -0.123388   -0.219451
   10.700000    2.812150    2.698087    2.915675   -0.030763   -0.110282   -0.046236
   10.800000    2.731481    2.598374    2.585820    0.074788   -0.042492   -0.186641
   10.900000    2.891339    2.602122    2.731166    0.010998   -0.062662   -0.154115
   11.000000    2.681156    2.805796    2.970404   -0.329597   -0.190717    0.008235
   11.100000    2.622624    2.447436    2.740947   -0.350372   -0.052784    0.001746
   11.200000    2.851107    2.583198    2.925625   -0.295306   -0.020117   -0.178732
   11.300000    2.730097    2.311795    2.627014   -0.225504   -0.039388   -0.150553
   11.400000    2.769225    2.498160    2.734488   -0.310356   -0.006611   -0.068941
   11.500000    2.650526    2.527075    2.545242   -0.314869    0.082388   -0.217756
   11.600000    2.589159    2.721677    2.775740   -0.270262   -0.133982    0.000933
   11.700000    2.539585    2.517374    2.644899   -0.242163    0.032947    0.042670
   11.800000    2.512001    2.821615    2.571051   -0.285350   -0.005970    0.095799
   11.900000    2.444024    2.436964    2.377319   -0.188036   -0.008840   -0.041940
   12.000000    2.459647    2.305566    2.333504   -0.241221   -0.149187    0.188909
   12.100000    2.332160    2.236718    2.450029   -0.305448   -0.174996    0.142999
   12.200000    2.415594    2.309785    2.533560   -0.075908   -0.095059    0.170182
   12.300000    2.491267    2.306464    2.533227   -0.153535   -0.100663    0.135370
   12.400000    2.339231    2.357424    2.359669   -0.246431   -0.184701    0.182505
   12.500000    2.346742    2.301079    2.432697   -0.164479   -0.171324    0.254083
   12.600000    2.413490    2.266019    2.228958   -0.157581   -0.193413    0.216528
   12.700000    2.547962    2.278893    2.342100   -0.140320   -0.176383    0.174716
   12.800000    2.289417    2.159690    2.221044   -0.151516   -0.024435    0.150779
   12.900000    2.300800    2.032859    2.159460    0.030417   -0.125677    0.131581
   13.000000    2.333176    2.044855    2.246817   -0.044074   -0.119519    0.329772
   13.100000    2.129585    2.094975    1.971236   -0.094736   -0.177220    0.224951
   13.200000    2.088602    2.040241    2.108875    0.048523   -0.119405    0.169072
   13.300000    2.159159    2.026611    2.006866   -0.044378   -0.246440    0.212793
   13.400000    2.036570    2.105620    1.945858   -0.133766   -0.272452    0.206298
   13.500000    2.149886    2.190100    2.088598   -0.048408   -0.276419    0.175304
   13.600000    2.284964    2.338635    2.001235    0.074713   -0.293430    0.097949
   13.700000    2.161537    2.194821    2.204985   -0.045221   -0.202440    0.288089
   13.800000    2.088926    2.011714    1.860707   -0.050102   -0.296034    0.297814
   13.900000    2.070597    2.038162    1.924144   -0.021380   -0.133093    0.239869
   14.000000    2.136037    1.994246    1.858567   -0.053810   -0.174289    0.339003
   14.500000    1.929648    1.780103    1.835829   -0.032644   -0.127589    0.083782
   15.000000    1.813802    1.827498    1.799782   -0.009066   -0.072176    0.152427
   15.500000    1.619800    1.791882    1.832630   -0.013809   -0.064252    0.076358
   16.000000    1.408418    1.729920    1.550824    0.036570    0.100533   -0.100507
   16.500000    1.396479    1.935928    1.509984    0.112878    0.041766   -0.148213
   17.000000    1.427512    1.530652    1.432096    0.063534    0.160560   -0.166239
   17.500000    1.419212    1.785648    1.539432    0.078482    0.094152   -0.193208
   18.000000    1.481278    1.671079    1.607271    0.150660    0.123019   -0.264769
   18.500000    1.399877    1.724986    1.552589    0.179542    0.188408   -0.187445
   19.000000    1.440330    1.671900    1.390683    0.162682    0.166531   -0.234340
   19.500000    1.434462    1.546431    1.428726    0.149818    0.207878   -0.168813
   20.000000    1.176235    1.427936    1.325217    0.145870    0.120962   -0.138574
   20.500000    1.263695    1.294414    1.366103    0.057718    0.102211   -0.123594
   21.000000    1.153026    1.150577    1.213076    0.042805    0.073408   -0.173686
   21.500000    1.112010    1.093229    1.072798    0.076933    0.108511   -0.066967
   22.000000    1.027919    0.979376    0.979528    0.039240    0.073944   -0.104803
   22.500000    0.873158    0.881091    0.862860    0.037737    0.030724   -0.092322
   23.000000    0.806860    0.790210    0.874890   -0.005281   -0.007111   -0.093592
   23.500000    0.706229    0.757827    0.719149    0.009849    0.014058   -0.063126
```

Every transition under 30 eV was moved up by the 0.822 eV that brings the gap to HSE06's, with its dipole kept, and ε₁ was found again. That takes the mean static permittivity from 3.92 to 3.67, with principal values from 3.55 to 3.75.

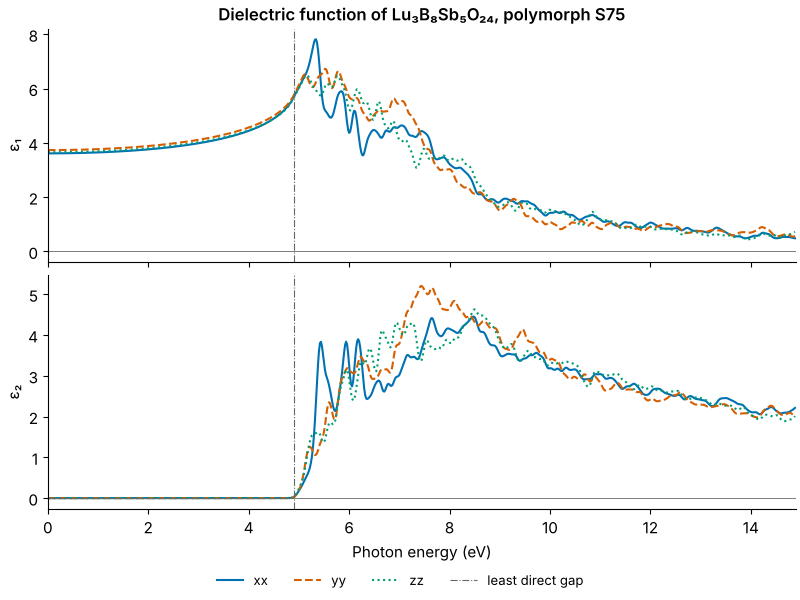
The real (top) and imaginary (bottom) diagonal parts of the dielectric tensor from independent transitions in r²SCAN+rVV10, moved up by 0.82 eV to HSE06's gap, smoothed by 0.05 eV.

The table gives the tensor that results, in the axes above, each value as a mean over 0.02 eV. The complex index is n + ik = √ε, the absorption coefficient is α = 4πk/λ, and the reflectance face on is |(√ε − 1)/(√ε + 1)|². In the table n, k and α are those of the mean of the tensor's diagonal, and R is the mean over its three principal polarisations.

| Energy (eV) | ε₁ xx | ε₁ yy | ε₁ zz | ε₁ xy | ε₁ xz | ε₁ yz | ε₂ xx | ε₂ yy | ε₂ zz | ε₂ xy | ε₂ xz | ε₂ yz | n | k | α (1/µm) | R (%) |
| --- | --- | --- | --- | --- | --- | --- | --- | --- | --- | --- | --- | --- | --- | --- | --- | --- |
| 0.0 | 3.61 | 3.73 | 3.65 | 0.05 | -0.07 | 0.01 | 0.00 | 0.00 | 0.00 | 0.00 | 0.00 | 0.00 | 1.915 | 0.000 | 0.00 | 9.9 |
| 0.5 | 3.62 | 3.74 | 3.66 | 0.05 | -0.07 | 0.01 | 0.00 | 0.00 | 0.00 | 0.00 | 0.00 | 0.00 | 1.917 | 0.000 | 0.00 | 9.9 |
| 1.0 | 3.65 | 3.77 | 3.69 | 0.05 | -0.07 | 0.01 | 0.00 | 0.00 | 0.00 | 0.00 | 0.00 | 0.00 | 1.924 | 0.000 | 0.00 | 10.0 |
| 1.5 | 3.69 | 3.82 | 3.73 | 0.05 | -0.07 | 0.01 | 0.00 | 0.00 | 0.00 | 0.00 | 0.00 | 0.00 | 1.936 | 0.000 | 0.00 | 10.2 |
| 2.0 | 3.76 | 3.88 | 3.80 | 0.05 | -0.07 | 0.01 | 0.00 | 0.00 | 0.00 | 0.00 | 0.00 | 0.00 | 1.953 | 0.000 | 0.00 | 10.4 |
| 2.5 | 3.85 | 3.98 | 3.89 | 0.06 | -0.07 | 0.01 | 0.00 | 0.00 | 0.00 | 0.00 | 0.00 | 0.00 | 1.977 | 0.000 | 0.00 | 10.8 |
| 3.0 | 3.99 | 4.11 | 4.02 | 0.07 | -0.07 | 0.01 | 0.00 | 0.00 | 0.00 | 0.00 | 0.00 | 0.00 | 2.010 | 0.000 | 0.00 | 11.3 |
| 3.5 | 4.17 | 4.30 | 4.20 | 0.09 | -0.07 | 0.00 | 0.00 | 0.00 | 0.00 | 0.00 | 0.00 | 0.00 | 2.055 | 0.000 | 0.00 | 11.9 |
| 3.9 | 4.38 | 4.50 | 4.40 | 0.11 | -0.08 | 0.00 | 0.00 | 0.00 | 0.00 | 0.00 | 0.00 | 0.00 | 2.104 | 0.000 | 0.00 | 12.6 |
| 4.0 | 4.44 | 4.56 | 4.46 | 0.11 | -0.08 | -0.01 | 0.00 | 0.00 | 0.00 | 0.00 | 0.00 | 0.00 | 2.119 | 0.000 | 0.00 | 12.9 |
| 4.1 | 4.51 | 4.63 | 4.53 | 0.12 | -0.08 | -0.01 | 0.00 | 0.00 | 0.00 | 0.00 | 0.00 | 0.00 | 2.135 | 0.000 | 0.00 | 13.1 |
| 4.2 | 4.59 | 4.71 | 4.60 | 0.13 | -0.08 | -0.01 | 0.00 | 0.00 | 0.00 | 0.00 | 0.00 | 0.00 | 2.153 | 0.000 | 0.00 | 13.4 |
| 4.3 | 4.68 | 4.79 | 4.69 | 0.14 | -0.08 | -0.02 | 0.00 | 0.00 | 0.00 | 0.00 | 0.00 | 0.00 | 2.172 | 0.000 | 0.00 | 13.7 |
| 4.4 | 4.78 | 4.89 | 4.78 | 0.16 | -0.08 | -0.02 | 0.00 | 0.00 | 0.00 | 0.00 | 0.00 | 0.00 | 2.194 | 0.000 | 0.00 | 14.0 |
| 4.5 | 4.89 | 5.00 | 4.89 | 0.18 | -0.09 | -0.03 | 0.00 | 0.00 | 0.00 | 0.00 | 0.00 | 0.00 | 2.219 | 0.000 | 0.00 | 14.3 |
| 4.6 | 5.02 | 5.12 | 5.01 | 0.20 | -0.09 | -0.04 | 0.00 | 0.00 | 0.00 | 0.00 | 0.00 | 0.00 | 2.248 | 0.000 | 0.00 | 14.8 |
| 4.7 | 5.18 | 5.27 | 5.16 | 0.22 | -0.10 | -0.06 | 0.00 | 0.00 | 0.00 | 0.00 | 0.00 | 0.00 | 2.282 | 0.000 | 0.00 | 15.2 |
| 4.8 | 5.39 | 5.46 | 5.35 | 0.26 | -0.11 | -0.08 | 0.00 | 0.00 | 0.00 | 0.00 | 0.00 | 0.00 | 2.324 | 0.000 | 0.00 | 15.9 |
| 4.9 | 5.68 | 5.74 | 5.64 | 0.32 | -0.12 | -0.15 | 0.00 | 0.00 | 0.00 | 0.00 | 0.00 | 0.00 | 2.384 | 0.000 | 0.02 | 16.7 |
| 5.0 | 6.04 | 6.13 | 6.03 | 0.42 | -0.18 | -0.21 | 0.19 | 0.20 | 0.25 | 0.03 | -0.01 | -0.13 | 2.464 | 0.043 | 2.18 | 17.8 |
| 5.1 | 6.48 | 6.66 | 6.42 | 0.52 | -0.20 | -0.33 | 0.38 | 0.47 | 0.46 | 0.07 | -0.01 | -0.13 | 2.555 | 0.086 | 4.44 | 19.1 |
| 5.2 | 6.81 | 6.23 | 6.51 | 0.66 | -0.30 | -0.15 | 0.56 | 1.27 | 1.26 | 0.14 | -0.08 | -0.62 | 2.561 | 0.201 | 10.60 | 19.5 |
| 5.3 | 7.67 | 5.89 | 5.88 | 0.97 | -0.63 | 0.46 | 1.09 | 0.99 | 1.55 | 0.48 | -0.41 | -0.55 | 2.557 | 0.237 | 12.72 | 19.3 |
| 5.4 | 7.61 | 6.69 | 5.93 | 0.59 | 0.07 | 0.56 | 4.05 | 1.21 | 1.69 | 1.45 | -1.20 | -0.51 | 2.634 | 0.439 | 24.05 | 21.7 |
| 5.5 | 4.97 | 6.75 | 6.01 | -0.05 | 0.90 | 1.14 | 2.61 | 1.13 | 0.93 | 0.84 | -0.41 | -0.04 | 2.452 | 0.317 | 17.69 | 18.8 |
| 5.6 | 4.70 | 6.04 | 6.04 | -0.56 | 0.55 | 0.81 | 3.04 | 2.90 | 2.13 | 1.24 | -0.30 | 0.81 | 2.429 | 0.554 | 31.42 | 20.0 |
| 5.7 | 4.89 | 5.87 | 5.99 | -0.51 | 0.83 | 0.22 | 2.11 | 1.89 | 1.77 | 0.76 | 0.16 | 0.87 | 2.397 | 0.401 | 23.18 | 18.3 |
| 5.8 | 5.98 | 6.95 | 6.48 | -0.13 | 0.98 | 0.06 | 2.79 | 3.02 | 3.06 | 1.21 | 0.70 | 1.32 | 2.606 | 0.567 | 33.36 | 21.9 |
| 5.9 | 6.40 | 6.14 | 6.17 | -1.49 | 0.13 | 0.04 | 3.49 | 2.81 | 2.83 | 0.97 | 0.23 | 0.33 | 2.567 | 0.593 | 35.44 | 22.0 |
| 6.0 | 3.45 | 5.36 | 4.70 | -1.11 | 0.57 | -1.25 | 3.05 | 2.94 | 3.06 | -0.30 | 0.06 | 0.49 | 2.228 | 0.678 | 41.21 | 18.5 |
| 6.1 | 6.20 | 5.32 | 5.89 | -0.06 | 0.96 | -0.11 | 2.59 | 3.11 | 2.25 | 0.30 | 0.64 | 0.22 | 2.468 | 0.537 | 33.23 | 19.8 |
| 6.2 | 4.02 | 5.60 | 6.12 | -1.05 | 0.70 | -1.24 | 3.43 | 3.50 | 3.20 | -0.17 | 0.77 | 0.15 | 2.396 | 0.705 | 44.28 | 20.4 |
| 6.3 | 3.43 | 5.17 | 5.32 | -0.39 | 0.00 | -0.87 | 1.78 | 2.69 | 2.71 | -0.23 | 0.42 | -0.71 | 2.220 | 0.539 | 34.41 | 16.3 |
| 6.4 | 4.27 | 4.55 | 5.51 | -0.15 | 0.00 | -0.04 | 2.59 | 3.06 | 4.35 | -0.41 | 1.49 | -0.64 | 2.302 | 0.724 | 46.97 | 19.4 |
| 6.5 | 4.58 | 5.08 | 4.40 | 0.17 | -0.24 | -0.07 | 3.19 | 3.42 | 3.59 | -0.33 | 0.90 | -0.29 | 2.289 | 0.743 | 48.98 | 19.7 |
| 6.6 | 4.45 | 5.51 | 6.51 | -0.52 | -0.30 | -1.02 | 3.07 | 3.01 | 3.97 | 0.34 | 1.30 | -0.51 | 2.442 | 0.686 | 45.87 | 20.9 |
| 6.7 | 4.47 | 5.12 | 4.56 | -0.46 | -0.85 | 0.00 | 2.05 | 2.68 | 3.15 | -0.26 | 0.69 | -0.83 | 2.249 | 0.584 | 39.64 | 17.8 |
| 6.8 | 4.08 | 4.84 | 4.08 | -0.45 | -0.69 | -0.04 | 3.02 | 3.01 | 3.66 | -0.16 | 0.47 | -0.58 | 2.207 | 0.731 | 50.40 | 18.6 |
| 6.9 | 4.90 | 6.15 | 5.31 | -0.38 | -0.53 | 0.02 | 2.99 | 3.62 | 4.16 | -0.38 | 0.71 | -0.71 | 2.447 | 0.733 | 51.28 | 21.3 |
| 7.0 | 4.73 | 5.50 | 4.20 | -0.33 | -0.76 | 0.25 | 2.63 | 3.25 | 3.75 | -0.50 | 0.72 | -0.73 | 2.302 | 0.697 | 49.47 | 19.6 |
| 7.1 | 4.61 | 5.51 | 4.08 | -0.15 | -1.01 | 0.03 | 2.92 | 3.91 | 3.38 | -0.50 | 0.39 | -0.37 | 2.298 | 0.741 | 53.32 | 19.8 |
| 7.2 | 3.99 | 4.65 | 3.23 | 0.19 | -0.91 | 0.85 | 3.32 | 4.47 | 4.23 | -0.18 | 0.70 | -1.08 | 2.189 | 0.915 | 66.80 | 21.4 |
| 7.3 | 4.08 | 4.43 | 2.78 | -0.03 | -1.50 | 1.25 | 3.64 | 5.14 | 4.55 | -0.24 | 0.40 | -0.84 | 2.190 | 1.015 | 75.08 | 23.3 |
| 7.4 | 4.54 | 4.59 | 3.16 | -0.20 | -1.15 | 0.86 | 3.35 | 5.50 | 3.34 | -0.41 | 0.03 | 0.05 | 2.221 | 0.914 | 68.56 | 21.0 |
| 7.5 | 4.44 | 4.24 | 4.35 | 0.03 | -0.99 | 0.64 | 3.83 | 4.93 | 3.92 | -0.44 | 0.32 | 0.18 | 2.280 | 0.927 | 70.43 | 21.8 |
| 7.6 | 4.32 | 4.25 | 3.48 | 0.10 | -1.73 | 0.91 | 4.41 | 4.97 | 3.60 | -0.04 | -0.39 | 0.07 | 2.227 | 0.971 | 74.82 | 22.1 |
| 7.7 | 3.14 | 2.71 | 3.31 | 0.16 | -1.01 | 0.53 | 4.16 | 4.76 | 3.41 | -0.21 | -0.73 | 0.37 | 2.022 | 1.017 | 79.36 | 20.4 |
| 7.8 | 3.40 | 2.63 | 3.22 | 0.17 | -1.00 | 0.50 | 4.25 | 5.15 | 3.92 | -0.10 | -0.62 | 0.14 | 2.061 | 1.077 | 85.16 | 21.8 |
| 7.9 | 3.54 | 3.01 | 3.76 | 0.19 | -0.84 | 0.35 | 4.13 | 4.91 | 4.06 | -0.20 | -0.95 | 0.61 | 2.121 | 1.029 | 82.41 | 21.2 |
| 8.0 | 3.23 | 3.19 | 3.29 | 0.44 | -0.69 | 0.10 | 4.33 | 4.73 | 3.79 | 0.02 | -0.63 | 0.33 | 2.074 | 1.033 | 83.72 | 21.0 |
| 8.1 | 3.11 | 2.83 | 3.59 | 0.14 | -0.75 | 0.27 | 4.28 | 5.11 | 4.21 | 0.41 | -0.84 | 0.11 | 2.087 | 1.086 | 89.15 | 21.9 |
| 8.2 | 3.15 | 2.48 | 3.43 | -0.39 | -0.73 | 0.76 | 4.10 | 4.57 | 3.82 | 0.34 | -0.78 | 0.03 | 2.021 | 1.031 | 85.65 | 20.9 |
| 8.3 | 2.77 | 2.05 | 2.97 | -0.25 | -0.50 | 0.19 | 4.25 | 4.44 | 4.43 | 0.04 | -0.82 | 0.41 | 1.960 | 1.115 | 93.84 | 21.6 |
| 8.4 | 2.68 | 2.33 | 3.13 | 0.01 | -0.39 | 0.29 | 4.36 | 4.76 | 4.44 | -0.23 | -0.88 | 0.58 | 1.998 | 1.131 | 96.30 | 22.0 |
| 8.5 | 2.37 | 2.12 | 2.75 | -0.17 | -0.29 | 0.31 | 4.67 | 4.33 | 4.90 | -0.16 | -1.06 | 0.15 | 1.955 | 1.186 | 102.14 | 22.7 |
| 8.6 | 2.13 | 2.26 | 2.50 | 0.01 | -0.16 | 0.20 | 3.96 | 4.12 | 4.34 | -0.33 | -0.95 | 0.53 | 1.875 | 1.104 | 96.27 | 20.6 |
| 8.7 | 1.87 | 1.98 | 2.06 | 0.37 | 0.23 | 0.06 | 4.25 | 4.42 | 4.48 | 0.17 | -0.73 | 0.32 | 1.840 | 1.191 | 104.98 | 22.3 |
| 8.8 | 1.87 | 1.78 | 1.84 | -0.20 | 0.08 | 0.21 | 3.78 | 4.08 | 4.18 | 0.09 | -0.69 | 0.27 | 1.767 | 1.136 | 101.34 | 20.9 |
| 8.9 | 1.92 | 1.88 | 1.75 | 0.03 | -0.01 | 0.03 | 3.61 | 4.05 | 4.07 | -0.26 | -0.69 | 0.56 | 1.756 | 1.113 | 100.38 | 20.3 |
| 9.0 | 1.74 | 1.34 | 1.72 | 0.18 | -0.01 | -0.17 | 3.35 | 3.93 | 3.67 | 0.00 | -0.72 | 0.32 | 1.671 | 1.091 | 99.56 | 19.6 |
| 9.1 | 1.98 | 1.66 | 1.78 | 0.09 | 0.18 | 0.02 | 3.44 | 3.56 | 3.51 | 0.12 | -0.56 | 0.14 | 1.695 | 1.034 | 95.36 | 18.6 |
| 9.2 | 1.87 | 1.64 | 1.84 | 0.15 | 0.09 | 0.08 | 3.58 | 3.54 | 3.84 | 0.08 | -0.78 | 0.30 | 1.710 | 1.068 | 99.55 | 19.2 |
| 9.3 | 1.98 | 2.08 | 1.43 | 0.11 | 0.39 | -0.10 | 3.62 | 4.02 | 3.67 | 0.37 | -0.47 | 0.33 | 1.735 | 1.087 | 102.42 | 20.0 |
| 9.4 | 1.82 | 1.85 | 1.72 | -0.18 | 0.26 | -0.29 | 3.05 | 3.91 | 3.14 | 0.13 | -0.31 | 0.10 | 1.675 | 1.005 | 95.76 | 18.0 |
| 9.5 | 1.70 | 1.03 | 1.70 | -0.07 | 0.25 | 0.06 | 3.31 | 4.10 | 3.41 | 0.05 | -0.36 | 0.07 | 1.639 | 1.100 | 105.91 | 19.9 |
| 9.6 | 1.72 | 1.28 | 1.32 | -0.12 | 0.40 | 0.13 | 3.82 | 4.11 | 3.96 | -0.03 | -0.44 | 0.24 | 1.682 | 1.178 | 114.62 | 21.7 |
| 9.7 | 1.84 | 1.19 | 1.68 | -0.20 | 0.25 | 0.07 | 3.80 | 4.03 | 3.74 | -0.13 | -0.29 | 0.35 | 1.694 | 1.139 | 111.99 | 20.9 |
| 9.8 | 1.55 | 1.18 | 1.65 | 0.08 | 0.11 | -0.18 | 3.41 | 3.51 | 3.41 | -0.13 | -0.33 | 0.14 | 1.611 | 1.068 | 106.03 | 19.0 |
| 9.9 | 1.18 | 0.87 | 1.23 | 0.11 | 0.31 | 0.05 | 3.44 | 3.63 | 3.36 | 0.11 | -0.29 | 0.00 | 1.539 | 1.129 | 113.32 | 20.4 |
| 10.0 | 1.64 | 1.37 | 1.73 | -0.04 | 0.06 | 0.02 | 3.39 | 3.56 | 3.56 | 0.09 | -0.10 | 0.16 | 1.647 | 1.064 | 107.84 | 19.1 |
| 10.1 | 1.59 | 1.15 | 1.60 | 0.09 | 0.15 | 0.18 | 2.93 | 3.12 | 3.06 | 0.16 | -0.24 | 0.19 | 1.551 | 0.979 | 100.24 | 16.9 |
| 10.2 | 1.25 | 0.75 | 1.36 | 0.00 | 0.13 | 0.01 | 3.12 | 3.25 | 3.31 | 0.02 | -0.18 | 0.28 | 1.505 | 1.070 | 110.66 | 18.9 |
| 10.3 | 1.61 | 1.09 | 1.44 | 0.04 | -0.03 | -0.01 | 3.45 | 3.09 | 3.60 | 0.28 | -0.37 | 0.14 | 1.586 | 1.065 | 111.15 | 18.8 |
| 10.4 | 1.42 | 1.06 | 1.34 | -0.08 | 0.24 | 0.09 | 3.16 | 2.86 | 3.38 | 0.11 | -0.36 | 0.29 | 1.525 | 1.026 | 108.18 | 17.8 |
| 10.5 | 1.39 | 0.98 | 1.28 | -0.13 | 0.16 | -0.03 | 3.16 | 3.07 | 3.17 | 0.11 | -0.34 | 0.23 | 1.513 | 1.036 | 110.23 | 18.1 |
| 10.6 | 1.11 | 1.08 | 0.93 | -0.31 | 0.26 | -0.09 | 3.02 | 2.91 | 3.26 | -0.02 | -0.37 | 0.23 | 1.462 | 1.047 | 112.53 | 18.4 |
| 10.7 | 1.31 | 0.97 | 1.07 | -0.04 | 0.33 | 0.06 | 2.86 | 3.23 | 2.91 | -0.10 | -0.28 | 0.40 | 1.470 | 1.021 | 110.75 | 17.7 |
| 10.8 | 1.27 | 0.94 | 1.42 | -0.24 | 0.19 | -0.13 | 2.87 | 2.65 | 2.61 | -0.12 | -0.31 | 0.27 | 1.446 | 0.938 | 102.67 | 15.9 |
| 10.9 | 1.22 | 0.79 | 1.14 | -0.10 | 0.28 | -0.03 | 3.16 | 3.17 | 3.38 | 0.01 | -0.15 | 0.23 | 1.492 | 1.085 | 119.82 | 19.3 |
| 11.0 | 1.29 | 0.93 | 1.26 | -0.15 | 0.22 | -0.18 | 3.09 | 3.06 | 3.23 | 0.06 | -0.20 | 0.34 | 1.500 | 1.044 | 116.34 | 18.3 |
| 11.1 | 1.08 | 1.06 | 1.24 | -0.20 | 0.13 | -0.08 | 2.75 | 2.57 | 2.97 | -0.06 | -0.23 | 0.33 | 1.434 | 0.964 | 108.47 | 16.3 |
| 11.2 | 1.06 | 0.94 | 1.05 | -0.24 | 0.20 | -0.45 | 2.95 | 2.59 | 2.97 | -0.32 | -0.32 | 0.32 | 1.420 | 0.999 | 113.46 | 17.3 |
| 11.3 | 0.87 | 1.01 | 0.95 | -0.05 | 0.17 | -0.38 | 2.83 | 2.89 | 3.07 | -0.08 | -0.17 | 0.08 | 1.418 | 1.033 | 118.36 | 18.1 |
| 11.4 | 0.90 | 0.85 | 0.85 | -0.10 | 0.15 | -0.39 | 2.75 | 2.92 | 3.10 | -0.02 | -0.10 | -0.10 | 1.399 | 1.045 | 120.69 | 18.5 |
| 11.5 | 1.17 | 1.01 | 0.95 | -0.15 | 0.27 | -0.30 | 2.86 | 2.72 | 3.00 | 0.06 | -0.07 | -0.09 | 1.429 | 1.000 | 116.56 | 17.4 |
| 11.6 | 1.11 | 0.92 | 0.82 | -0.06 | 0.21 | -0.19 | 2.69 | 2.59 | 2.68 | -0.04 | -0.23 | -0.03 | 1.372 | 0.966 | 113.59 | 16.4 |
| 11.7 | 0.91 | 0.77 | 0.99 | -0.32 | 0.21 | -0.15 | 2.81 | 2.54 | 2.56 | 0.03 | -0.14 | -0.08 | 1.355 | 0.973 | 115.37 | 16.7 |
| 11.8 | 0.83 | 0.84 | 0.91 | -0.34 | 0.34 | -0.23 | 2.79 | 2.83 | 2.96 | -0.33 | -0.16 | -0.06 | 1.387 | 1.031 | 123.36 | 18.3 |
| 11.9 | 1.03 | 0.82 | 1.03 | -0.24 | 0.20 | -0.19 | 2.66 | 2.57 | 2.76 | -0.26 | -0.02 | 0.07 | 1.376 | 0.967 | 116.58 | 16.5 |
| 12.0 | 1.22 | 1.02 | 1.00 | -0.15 | 0.14 | -0.12 | 2.55 | 2.45 | 2.68 | -0.29 | -0.12 | -0.03 | 1.389 | 0.921 | 111.96 | 15.3 |
| 12.1 | 1.01 | 0.85 | 0.75 | -0.07 | 0.25 | -0.12 | 2.64 | 2.31 | 2.57 | -0.26 | -0.10 | -0.05 | 1.328 | 0.944 | 115.73 | 15.9 |
| 12.2 | 0.92 | 1.01 | 0.89 | -0.10 | 0.28 | -0.10 | 2.72 | 2.43 | 2.67 | -0.29 | -0.02 | 0.02 | 1.363 | 0.957 | 118.33 | 16.2 |
| 12.3 | 0.91 | 1.06 | 0.78 | -0.01 | 0.20 | -0.12 | 2.53 | 2.44 | 2.58 | -0.30 | -0.14 | 0.07 | 1.341 | 0.939 | 117.02 | 15.7 |
| 12.4 | 0.87 | 1.10 | 0.89 | 0.07 | 0.45 | -0.24 | 2.52 | 2.55 | 2.64 | -0.28 | -0.04 | -0.06 | 1.360 | 0.946 | 118.87 | 16.2 |
| 12.5 | 0.92 | 0.96 | 0.85 | 0.08 | 0.36 | -0.05 | 2.52 | 2.52 | 2.64 | -0.29 | 0.05 | -0.06 | 1.347 | 0.950 | 120.37 | 16.1 |
| 12.6 | 0.75 | 0.90 | 0.59 | 0.05 | 0.29 | -0.13 | 2.65 | 2.71 | 2.67 | -0.21 | 0.11 | -0.08 | 1.328 | 1.008 | 128.72 | 17.7 |
| 12.7 | 0.92 | 0.71 | 0.71 | 0.08 | 0.24 | -0.27 | 2.37 | 2.46 | 2.46 | -0.24 | -0.02 | 0.10 | 1.291 | 0.941 | 121.13 | 16.0 |
| 12.8 | 0.79 | 0.72 | 0.74 | 0.06 | 0.36 | -0.23 | 2.54 | 2.33 | 2.40 | -0.23 | 0.18 | -0.15 | 1.282 | 0.945 | 122.64 | 16.3 |
| 12.9 | 0.77 | 0.76 | 0.77 | 0.13 | 0.23 | -0.12 | 2.33 | 2.16 | 2.32 | -0.28 | 0.12 | -0.17 | 1.257 | 0.903 | 118.06 | 15.0 |
| 13.0 | 0.75 | 0.77 | 0.68 | 0.25 | 0.17 | -0.11 | 2.34 | 2.21 | 2.37 | -0.09 | 0.20 | -0.07 | 1.256 | 0.919 | 121.10 | 15.5 |
| 13.1 | 0.76 | 0.73 | 0.69 | 0.06 | 0.23 | -0.11 | 2.47 | 2.37 | 2.42 | -0.11 | 0.10 | -0.10 | 1.275 | 0.948 | 125.88 | 16.2 |
| 13.2 | 0.78 | 0.85 | 0.60 | 0.16 | 0.22 | -0.16 | 2.24 | 2.28 | 2.32 | -0.29 | 0.16 | -0.16 | 1.254 | 0.909 | 121.56 | 15.3 |
| 13.3 | 0.95 | 0.85 | 0.78 | 0.14 | 0.30 | -0.14 | 2.36 | 2.37 | 2.40 | -0.16 | 0.19 | -0.14 | 1.301 | 0.913 | 123.05 | 15.3 |
| 13.4 | 0.77 | 0.80 | 0.54 | 0.20 | 0.10 | -0.09 | 2.53 | 2.25 | 2.34 | -0.18 | 0.23 | -0.14 | 1.261 | 0.941 | 127.81 | 16.0 |
| 13.5 | 0.75 | 0.65 | 0.63 | 0.20 | 0.13 | -0.01 | 2.56 | 2.38 | 2.36 | -0.15 | 0.15 | -0.17 | 1.266 | 0.961 | 131.51 | 16.5 |
| 13.6 | 0.58 | 0.56 | 0.59 | 0.33 | 0.09 | 0.00 | 2.40 | 2.27 | 2.34 | -0.23 | 0.22 | -0.04 | 1.221 | 0.957 | 131.89 | 16.5 |
| 13.7 | 0.54 | 0.65 | 0.53 | 0.32 | 0.10 | -0.10 | 2.39 | 2.08 | 2.21 | -0.01 | 0.15 | -0.12 | 1.198 | 0.929 | 128.94 | 16.1 |
| 13.8 | 0.60 | 0.69 | 0.67 | 0.13 | 0.20 | -0.10 | 2.39 | 2.11 | 2.27 | -0.04 | 0.28 | -0.11 | 1.225 | 0.921 | 128.78 | 15.6 |
| 13.9 | 0.45 | 0.72 | 0.30 | 0.14 | -0.03 | -0.03 | 2.17 | 2.12 | 2.23 | -0.10 | 0.25 | -0.21 | 1.167 | 0.932 | 131.31 | 16.2 |
| 14.0 | 0.51 | 0.68 | 0.49 | 0.22 | -0.08 | -0.08 | 2.13 | 2.02 | 2.10 | 0.03 | 0.20 | -0.10 | 1.166 | 0.894 | 126.80 | 15.2 |
| 14.1 | 0.62 | 0.80 | 0.55 | 0.10 | 0.11 | -0.13 | 2.25 | 2.05 | 2.04 | -0.03 | 0.12 | -0.23 | 1.198 | 0.882 | 126.07 | 14.7 |
| 14.2 | 0.73 | 0.98 | 0.72 | 0.13 | 0.08 | -0.08 | 1.92 | 1.99 | 1.85 | -0.13 | 0.14 | -0.26 | 1.203 | 0.799 | 114.93 | 12.4 |
| 14.3 | 0.59 | 0.79 | 0.61 | 0.18 | -0.02 | 0.02 | 2.19 | 2.16 | 2.07 | 0.00 | 0.21 | -0.24 | 1.205 | 0.888 | 128.64 | 14.7 |
| 14.4 | 0.61 | 0.75 | 0.57 | 0.22 | 0.00 | 0.04 | 2.40 | 2.40 | 2.11 | 0.07 | 0.15 | -0.30 | 1.232 | 0.934 | 136.32 | 15.9 |
| 14.5 | 0.54 | 0.63 | 0.71 | 0.07 | 0.13 | 0.08 | 2.13 | 2.16 | 2.07 | -0.04 | 0.28 | -0.18 | 1.191 | 0.890 | 130.77 | 14.8 |
| 14.6 | 0.56 | 0.59 | 0.49 | 0.09 | -0.02 | 0.10 | 1.98 | 1.98 | 1.85 | -0.05 | 0.30 | -0.28 | 1.131 | 0.856 | 126.67 | 14.1 |
| 14.7 | 0.48 | 0.61 | 0.61 | 0.06 | -0.02 | 0.11 | 2.07 | 2.02 | 1.88 | 0.03 | 0.22 | -0.13 | 1.149 | 0.866 | 129.05 | 14.4 |
| 14.8 | 0.50 | 0.46 | 0.57 | 0.14 | 0.02 | 0.15 | 2.21 | 2.18 | 1.94 | -0.07 | 0.32 | -0.21 | 1.158 | 0.911 | 136.65 | 15.5 |
| 15.0 | 0.59 | 0.70 | 0.62 | 0.17 | -0.08 | 0.25 | 2.04 | 1.86 | 1.96 | 0.02 | 0.26 | -0.10 | 1.159 | 0.843 | 128.15 | 13.8 |
| 15.5 | 0.32 | 0.73 | 0.59 | 0.13 | -0.23 | 0.13 | 1.89 | 1.80 | 1.96 | -0.03 | 0.20 | -0.12 | 1.120 | 0.840 | 131.98 | 14.0 |
| 16.0 | 0.24 | 0.66 | 0.45 | 0.21 | -0.30 | 0.10 | 1.83 | 1.99 | 1.82 | 0.05 | 0.12 | -0.05 | 1.091 | 0.862 | 139.77 | 15.2 |
| 16.5 | 0.26 | 0.37 | 0.26 | 0.18 | -0.34 | 0.28 | 1.68 | 1.83 | 1.78 | 0.10 | -0.04 | 0.02 | 1.021 | 0.864 | 144.52 | 16.4 |
| 17.0 | 0.36 | 0.64 | 0.47 | 0.11 | -0.25 | 0.19 | 1.54 | 1.80 | 1.57 | 0.11 | -0.16 | 0.01 | 1.048 | 0.781 | 134.58 | 13.5 |
| 17.5 | 0.44 | 0.41 | 0.53 | 0.07 | -0.18 | 0.18 | 1.47 | 1.81 | 1.43 | 0.05 | -0.15 | 0.05 | 1.024 | 0.767 | 135.98 | 12.9 |
| 18.0 | 0.31 | 0.33 | 0.59 | 0.10 | -0.17 | 0.08 | 1.38 | 1.60 | 1.56 | 0.06 | -0.21 | 0.14 | 0.995 | 0.760 | 138.60 | 13.1 |
| 18.5 | 0.39 | 0.34 | 0.48 | 0.06 | -0.17 | 0.05 | 1.41 | 1.71 | 1.63 | 0.11 | -0.23 | 0.13 | 1.010 | 0.783 | 146.87 | 13.5 |
| 19.0 | 0.42 | 0.39 | 0.32 | 0.07 | -0.03 | 0.03 | 1.47 | 1.73 | 1.66 | 0.07 | -0.32 | 0.15 | 1.011 | 0.803 | 154.61 | 13.8 |
| 19.5 | 0.44 | 0.34 | 0.31 | 0.04 | -0.05 | 0.05 | 1.47 | 1.55 | 1.57 | 0.13 | -0.24 | 0.13 | 0.983 | 0.779 | 153.96 | 13.5 |
| 20.0 | 0.18 | 0.08 | 0.17 | 0.02 | 0.05 | 0.02 | 1.38 | 1.41 | 1.34 | 0.17 | -0.16 | 0.19 | 0.875 | 0.788 | 159.73 | 15.4 |
| 20.5 | 0.20 | 0.04 | 0.25 | -0.08 | 0.04 | 0.00 | 1.37 | 1.51 | 1.40 | 0.15 | -0.21 | 0.18 | 0.893 | 0.798 | 165.79 | 15.3 |
| 21.0 | 0.18 | 0.02 | 0.14 | -0.04 | 0.05 | -0.04 | 1.20 | 1.27 | 1.28 | 0.10 | -0.18 | 0.06 | 0.828 | 0.756 | 160.86 | 15.3 |
| 21.5 | 0.07 | -0.08 | -0.01 | -0.06 | 0.12 | -0.05 | 1.19 | 1.25 | 1.25 | 0.09 | -0.17 | 0.05 | 0.782 | 0.787 | 171.47 | 17.5 |
| 22.0 | 0.05 | -0.07 | -0.01 | -0.05 | 0.14 | -0.05 | 1.00 | 1.10 | 1.15 | 0.06 | -0.11 | 0.07 | 0.733 | 0.739 | 164.86 | 17.3 |
| 22.5 | -0.02 | -0.13 | -0.07 | -0.07 | 0.10 | -0.02 | 1.00 | 1.12 | 1.08 | 0.09 | -0.04 | 0.11 | 0.705 | 0.756 | 172.35 | 18.9 |
| 23.0 | 0.07 | -0.03 | -0.01 | -0.05 | 0.05 | -0.05 | 0.97 | 0.94 | 0.97 | 0.04 | -0.08 | 0.06 | 0.695 | 0.688 | 160.35 | 16.9 |
| 23.5 | 0.02 | -0.07 | -0.06 | -0.03 | 0.07 | -0.08 | 0.85 | 0.82 | 0.86 | 0.06 | -0.03 | 0.03 | 0.634 | 0.664 | 158.24 | 18.5 |
| 24.0 | -0.03 | -0.07 | -0.07 | -0.08 | 0.10 | -0.06 | 0.80 | 0.78 | 0.77 | -0.01 | -0.09 | 0.02 | 0.605 | 0.648 | 157.66 | 19.2 |

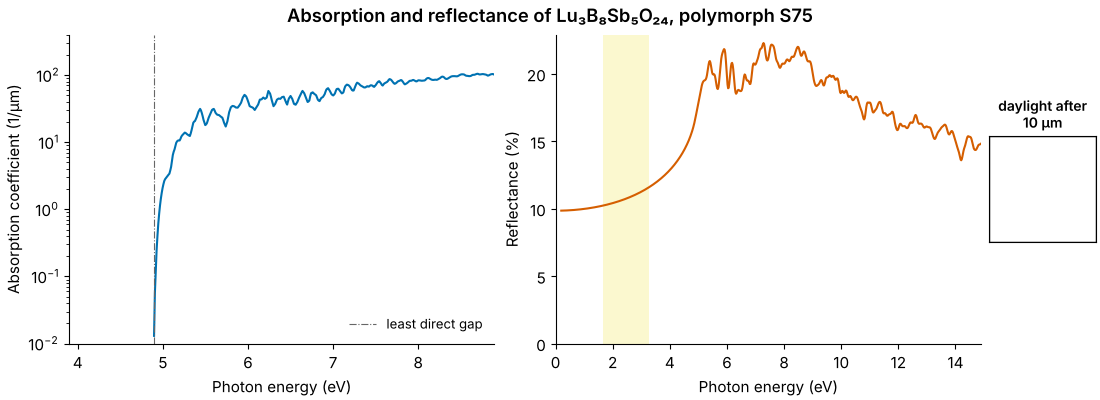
The absorption coefficient of the mean permittivity (left), and the reflectance face on as a mean over polarisations, smoothed by 0.05 eV (middle), moved up by 0.82 eV to HSE06's gap. Yellow marks the visible range. The square is the colour of daylight after 10 µm of the crystal, with no loss to reflection.

Daylight that has passed 10 µm of the crystal has the CIELAB coordinates L* 100, a* 0, b* 0, which is colourless. With no shift it has L* 100, a* 0, b* 0, which is colourless. Daylight and the eye are the CIE's standards, D65 and the observer of 1931.

These are the most prominent peaks of the mean ε₂ between bands below 15 eV, after smoothing by 0.1 eV. The shares are those of the transitions within 0.25 eV of each, by the shells on which they start and end.

| Energy (eV) | ε₂ | Largest shares |
| --- | --- | --- |
| 8.46 | 4.41 | O p → Sb p 22%, O p → O p 13% and Lu f → Sb p 13% |

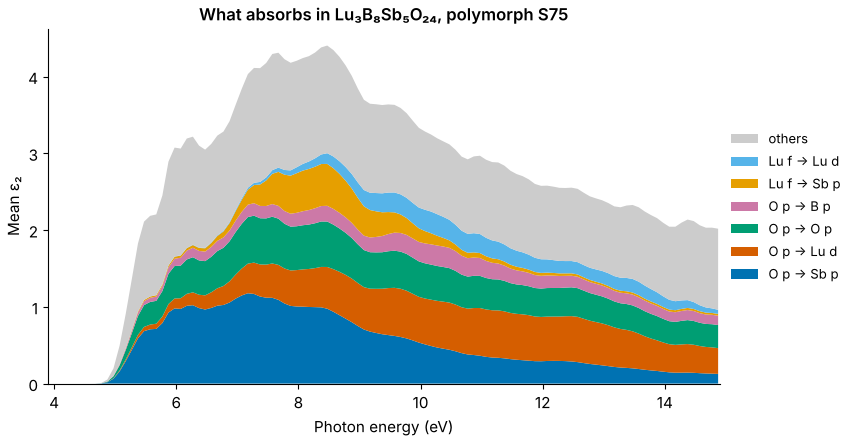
The mean ε₂, moved up by 0.82 eV to HSE06's gap, smoothed by 0.1 eV and split by the shells on which its transitions start and end. The shares are those at the coarser mesh's points, by the states' weights in the atoms' spheres.

#### Energy loss and films

A fast electron loses energy in proportion to −Im(1/ε), which peaks at a plasmon, where ε₁ passes through zero. A peak at which ε₁ stays far from zero comes from transitions between bands, and the main plasmon can lie above the range shown. Local fields, which are left out, move such peaks, and transitions above 30 eV count here only by their static part. The curve is highest near the end of its range, and isn't reliable there, since local fields can damp such a rise strongly and the calculated bands are running out.

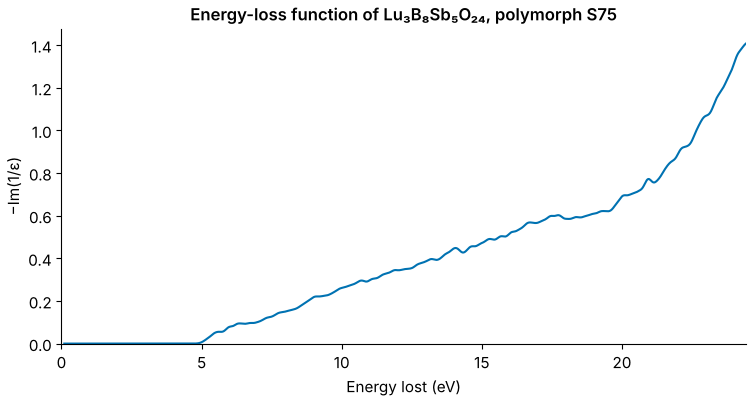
The loss function of the mean permittivity, as fast electrons would see it at small angles, moved up by 0.82 eV to HSE06's gap, smoothed by 0.1 eV.

A free-standing film of thickness d passes the share |(1 − r²) e^(iδ) / (1 − r² e^(2iδ))|² of the light, with r = (√ε − 1)/(√ε + 1) and δ = 2π √ε d/λ. The table gives it in %, for the mean permittivity.

| Wavelength (nm) | 50 nm | 200 nm | 1000 nm |
| --- | --- | --- | --- |
| 193 | 7.2 | 0.0 | 0.0 |
| 248 | 85.9 | 55.9 | 8.0 |
| 355 | 63.4 | 70.0 | 63.2 |
| 405 | 63.4 | 99.9 | 98.6 |
| 486 | 66.7 | 68.6 | 90.1 |
| 589 | 71.9 | 72.1 | 70.4 |
| 656 | 75.0 | 86.2 | 98.3 |
| 1064 | 87.4 | 77.7 | 70.1 |
| 1550 | 93.4 | 67.1 | 67.2 |
| 2500 | 97.3 | 75.3 | 67.5 |

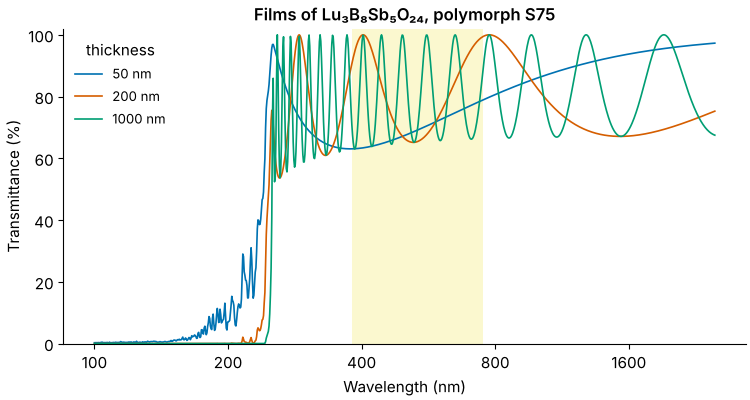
The transmittance of free-standing films of fine grains, with their interference fringes, moved up by 0.82 eV to HSE06's gap. Yellow marks the visible range.

#### Refractive index

Under the gap the principal indices are the roots of the tensor's eigenvalues, and the birefringence is the greatest less the least. The lattice's part, which lowers the index in the infrared, is left out.

| Wavelength (nm) | Least | Middle | Greatest | Mean | Birefringence |
| --- | --- | --- | --- | --- | --- |
| 355 | 2.020 | 2.057 | 2.084 | 2.054 | 0.064 |
| 405 | 1.982 | 2.020 | 2.042 | 2.015 | 0.060 |
| 486 | 1.948 | 1.987 | 2.005 | 1.980 | 0.058 |
| 589 | 1.925 | 1.965 | 1.982 | 1.957 | 0.056 |
| 656 | 1.917 | 1.957 | 1.972 | 1.949 | 0.055 |
| 1064 | 1.896 | 1.936 | 1.950 | 1.927 | 0.054 |
| 1550 | 1.889 | 1.930 | 1.943 | 1.921 | 0.054 |
| 2500 | 1.886 | 1.926 | 1.939 | 1.917 | 0.054 |
| 5000 | 1.884 | 1.925 | 1.937 | 1.915 | 0.053 |

The Abbe number is (n₅₈₉ − 1)/(n₄₈₆ − n₆₅₆) = 0.9574/0.03135 = 31. Infrared phonons and excitons, which are missing, would both lower it.

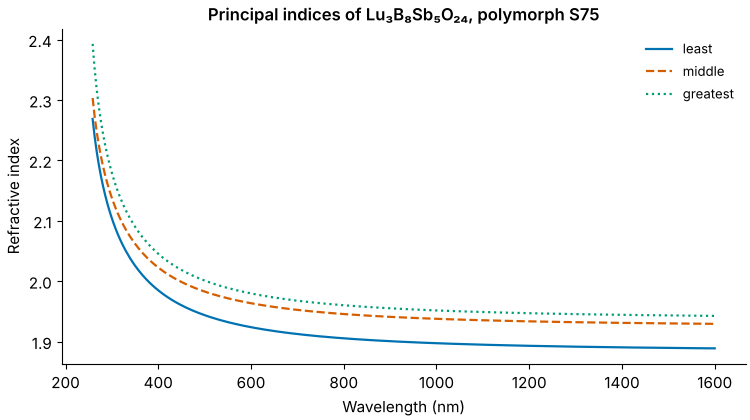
The three principal refractive indices where the crystal doesn't absorb by direct transitions, moved up by 0.82 eV to HSE06's gap. The lattice's part is left out.

Up to 3.67 eV the mean permittivity fits Sellmeier's form n² = 2.0941 + 1.5734 λ²/(λ² − 0.03272), with λ in µm, and misses by 3.8e-04 as a root mean square. From it come the group index, n − λ dn/dλ, and the dispersion of the group velocity, λ³/(2πc²) d²n/dλ². The lattice's part, which turns the dispersion negative in the infrared, is left out.

| Wavelength (nm) | Index | Group index | Dispersion (fs²/mm) |
| --- | --- | --- | --- |
| 355 | 2.054 | 2.417 | 964 |
| 405 | 2.015 | 2.258 | 676 |
| 486 | 1.980 | 2.128 | 455 |
| 589 | 1.957 | 2.050 | 325 |
| 656 | 1.949 | 2.021 | 275 |
| 1064 | 1.927 | 1.952 | 146 |
| 1550 | 1.921 | 1.932 | 96 |
| 2500 | 1.917 | 1.922 | 58 |

#### Excitons

The gap is indirect, so this is the exciton between the two band edges, and not the one that light makes directly. The band structure's run gave the edges' curvatures along x, y and z, as inverse masses in units of the free electron's: 0.131, 0.205, 0.210 for holes and 0.593, 0.189, 0.614 for electrons. Their means are 0.182 and 0.465, so the reduced mass is μ = 1/(0.182 + 0.465) = 1.545. With the electronic permittivity ε = 3.67, the hydrogen model binds an exciton by 13.606 eV × μ/ε² = 1563 meV, at a radius of 0.529 Å × ε/μ = 1.3 Å. That radius is under 8 Å, the least at which the model is trusted here, so the number only says that the exciton is tightly bound.

#### Error bars

Each value was found again from the coarser mesh's spectrum, and with the gap raised by its own error bar. Its error bar is the root of the sum of the two changes' squares. That covers the sampling of the Brillouin zone alone. The last column has each value with r²SCAN+rVV10's own gap, and so shows how much it hangs on the functional. Neither covers excitons, local fields or the lattice's motion.

|  | Finer mesh | Coarser mesh | Gap raised by its error bar | ± | With no shift |
| --- | --- | --- | --- | --- | --- |
| Mean electronic permittivity after the shift | 3.667 | 3.667 | 3.664 | 0.003 | 3.922 |
| Least principal permittivity | 3.547 | 3.550 | 3.544 | 0.004 | 3.794 |
| Greatest principal permittivity | 3.752 | 3.750 | 3.748 | 0.004 | 4.018 |
| Mean index at 589 nm | 1.9574 | 1.9575 | 1.9563 | 0.0011 | 2.0410 |
| Birefringence at 589 nm without local fields | 0.0560 | 0.0550 | 0.0560 | 0.0011 | 0.0612 |
| Abbe number | 30.5 | 30.5 | 30.7 | 0.1 | 22.2 |
| Energy at which absorption first reaches 1 per µm (eV) | 4.962 | 4.965 | 4.973 | 0.012 | 4.147 |
| Absorption 0.5 eV above the least direct gap (1/µm) | 23.48 | 23.19 | 23.62 | 0.32 | 19.71 |
| Absorption 1 eV above the least direct gap (1/µm) | 34.97 | 32.81 | 35.04 | 2.16 | 29.84 |
| Reflectance at 589 nm (%) | 10.48 | 10.48 | 10.46 | 0.02 | 11.72 |

The error bar of HSE06's gaps is the 0.0120 eV between its two meshes, and covers the mesh alone.

#### Limits

The shift rests on HSE06. Another hybrid can give another gap, which the error bars don't cover.

The exciton's radius is too small for the hydrogen model, so its binding is only a rough size.

Local fields differ between the axes, so they can change the birefringence by far more than its error bar here. A self-consistent response to a field includes them, and this spectrum doesn't.





Further known sources of error: the limited number of empty bands.

## Carrier masses of Lu3B8Sb5O24 (S75)

The bands are VASP's, in r²SCAN, with a Hubbard U where the polymorph has one.

The values are those of state S75, which stands for the polymorph.

### The bands

The cell, in Å, is the one relaxed in r²SCAN+rVV10, with 40 atoms. Tensors below are in its Cartesian frame, directions in square brackets are the nearest short multiples of its vectors, within 8°, and k-points are fractions of its reciprocal vectors.

```
    8.0296    -0.0001    -0.0024
    2.8152     7.7190     0.0009
    2.4971     2.3084     7.5906
```

The density was found in r²SCAN without spin–orbit coupling, in VASP, with plane waves to 500 eV on a 4×4×4 mesh. rVV10, which serves the forces, is left out.

VASP printed these iterations, with the energy, its change and the residuals:

```
       N       E                     dE             d eps       ncg     rms          rms(c)
DAV:   1    -0.542925218858E+03   -0.54293E+03   -0.66850E+00 23128   0.296E+01    0.242E+00
DAV:   2    -0.542939499142E+03   -0.14280E-01   -0.15163E+00 24224   0.186E+01    0.126E+00
DAV:   3    -0.542964608679E+03   -0.25110E-01   -0.49533E-01 23384   0.117E+01    0.819E-01
DAV:   4    -0.542992362544E+03   -0.27754E-01   -0.30382E-01 22976   0.640E+00    0.601E-01
DAV:   5    -0.543010577977E+03   -0.18215E-01   -0.20071E-01 22824   0.466E+00    0.467E-01
DAV:   6    -0.543018792811E+03   -0.82148E-02   -0.95651E-02 20976   0.414E+00    0.223E-01
DAV:   7    -0.543037477151E+03   -0.18684E-01   -0.18697E-01 24808   0.135E+00    0.196E-01
DAV:   8    -0.543040979833E+03   -0.35027E-02   -0.34923E-02 22536   0.816E-01    0.165E-01
DAV:   9    -0.543041659601E+03   -0.67977E-03   -0.71564E-03 20080   0.525E-01    0.123E-01
DAV:  10    -0.543041886534E+03   -0.22693E-03   -0.31027E-03 17928   0.461E-01    0.123E-01
DAV:  11    -0.543041930038E+03   -0.43504E-04   -0.86480E-04 14848   0.483E-01    0.102E-01
DAV:  12    -0.543041911216E+03    0.18822E-04   -0.25125E-04 12864   0.447E-01    0.977E-02
DAV:  13    -0.543042075468E+03   -0.16425E-03   -0.14968E-03 15528   0.285E-01    0.521E-02
DAV:  14    -0.543042165736E+03   -0.90268E-04   -0.81430E-04 14464   0.221E-01    0.483E-02
DAV:  15    -0.543042201757E+03   -0.36021E-04   -0.27676E-04 12472   0.295E-01    0.739E-02
DAV:  16    -0.543042195511E+03    0.62457E-05   -0.99135E-05 10184   0.262E-01    0.603E-02
DAV:  17    -0.543042190252E+03    0.52585E-05   -0.46012E-05  9648   0.221E-01
   1 F= -.54304219E+03 E0= -.54304219E+03  d E =-.564255E-14
```

Transport needs the bands' slopes within a few kT of each edge, which a uniform mesh smooths over where a valley is narrow. So the levels were found on a 6×6×6 mesh. No band bends sharply enough near an edge to need a finer spacing there. The mesh has 112 distinct k-points. 7 valence and 7 conduction bands come within 1.2 eV of the edges, and BoltzTraP2 fitted each by a Fourier series that reaches 84 Å in real space. The density, the levels and the fit took 4685 s on 16 CPUs (AMD EPYC).

These are the levels in eV that VASP returned at those k-points, beginning with the nearest to either edge. V1 is the highest valence level and C1 the lowest conduction level.

| k | V3 | V2 | V1 | C1 | C2 | C3 |
| --- | --- | --- | --- | --- | --- | --- |
| (0.5, 0.5, 0) | 2.8119 | 2.9719 | 3.2512 | 7.4741 | 7.6197 | 7.7428 |
| (0.333, 0.167, 0) | 2.8055 | 2.9848 | 3.2485 | 7.4155 | 7.6251 | 7.8503 |
| (0.333, 0.333, 0) | 2.8300 | 2.9595 | 3.2470 | 7.4170 | 7.6105 | 7.7514 |
| (0, 0.333, 0) | 2.7870 | 2.9219 | 3.1858 | 7.3355 | 7.5194 | 7.6288 |
| (0.167, 0.167, 0) | 2.8161 | 2.9915 | 3.2455 | 7.3580 | 7.5664 | 7.7788 |
| (0, 0, 0) | 2.7986 | 3.0256 | 3.2449 | 7.3535 | 7.5459 | 7.7816 |
| (0.5, 0.333, 0) | 2.7949 | 2.9695 | 3.2434 | 7.4682 | 7.6194 | 7.7746 |
| (0.167, 0, 0) | 2.7931 | 3.0186 | 3.2423 | 7.3887 | 7.5644 | 7.8050 |
| (0.333, 0.167, 0.167) | 2.8201 | 2.9727 | 3.2397 | 7.4285 | 7.6516 | 7.8632 |
| (0, 0.167, 0) | 2.7914 | 2.9921 | 3.2318 | 7.3429 | 7.5358 | 7.7242 |
| (0, 0.5, 0) | 2.8145 | 2.8612 | 3.1499 | 7.3440 | 7.5118 | 7.5796 |
| (0.333, 0.333, 0.167) | 2.8461 | 2.9487 | 3.2366 | 7.4057 | 7.6384 | 7.7853 |
| (0.5, 0.5, 0.167) | 2.8206 | 2.9646 | 3.2363 | 7.4663 | 7.6727 | 7.7769 |
| (0.5, 0.333, 0.167) | 2.8145 | 2.9606 | 3.2362 | 7.4615 | 7.6977 | 7.8040 |
| (0.333, 0, 0) | 2.7834 | 3.0036 | 3.2357 | 7.4449 | 7.6100 | 7.8768 |
| (0.5, 0.167, 0) | 2.7594 | 2.9831 | 3.2343 | 7.4669 | 7.6140 | 7.8628 |
| (0.5, 0, 0) | 2.7760 | 2.9954 | 3.2315 | 7.4672 | 7.6297 | 7.8902 |
| (0.333, 0.333, −0.167) | 2.8284 | 2.9565 | 3.2285 | 7.4924 | 7.6098 | 7.7788 |
| (0.167, 0, 0.167) | 2.7907 | 2.9935 | 3.2278 | 7.4041 | 7.5871 | 7.7952 |
| (0.167, 0.333, 0) | 2.8290 | 2.9328 | 3.2174 | 7.3551 | 7.5516 | 7.6681 |
| (0.167, 0.167, −0.167) | 2.8072 | 2.9664 | 3.2261 | 7.4214 | 7.5821 | 7.7869 |
| (0.333, 0.5, 0) | 2.8078 | 2.9484 | 3.2259 | 7.4442 | 7.5852 | 7.7308 |
| (0.167, 0.167, 0.167) | 2.8314 | 2.9859 | 3.2256 | 7.3768 | 7.5854 | 7.8094 |
| (0.333, 0, 0.167) | 2.7703 | 2.9782 | 3.2244 | 7.4684 | 7.6304 | 7.8383 |
| (0.5, 0.167, 0.167) | 2.7817 | 2.9715 | 3.2244 | 7.4848 | 7.6794 | 7.8572 |
| (0.5, 0.333, −0.167) | 2.7881 | 2.9612 | 3.2242 | 7.4939 | 7.6371 | 7.7819 |
| (0.167, 0.333, 0.167) | 2.8502 | 2.9271 | 3.2021 | 7.3591 | 7.5545 | 7.7384 |
| (0, 0.167, −0.167) | 2.7891 | 2.9572 | 3.2210 | 7.3818 | 7.5614 | 7.7178 |
| (0.333, 0.167, −0.167) | 2.7867 | 2.9673 | 3.2209 | 7.4861 | 7.6334 | 7.8060 |
| (0, 0, 0.167) | 2.8037 | 3.0060 | 3.2202 | 7.3881 | 7.5555 | 7.8223 |
| (0.167, −0.167, 0) | 2.7626 | 2.9880 | 3.2195 | 7.3963 | 7.5507 | 7.7231 |
| (0.333, −0.167, 0) | 2.7504 | 2.9856 | 3.2187 | 7.4605 | 7.5780 | 7.8183 |
| (0, 0.333, 0.167) | 2.8199 | 2.9236 | 3.1696 | 7.3659 | 7.5223 | 7.7236 |
| (0.5, 0.333, 0.333) | 2.8395 | 2.9342 | 3.2132 | 7.5069 | 7.7328 | 7.8962 |
| (0.333, 0.5, −0.167) | 2.8337 | 2.9471 | 3.2121 | 7.4796 | 7.6470 | 7.7942 |
| (0.167, −0.167, 0.167) | 2.7502 | 2.9486 | 3.2113 | 7.4125 | 7.5893 | 7.7005 |
| (0.5, 0.5, 0.333) | 2.8507 | 2.9451 | 3.2106 | 7.4894 | 7.7022 | 7.9090 |
| (0.5, 0.167, −0.167) | 2.7271 | 2.9633 | 3.2104 | 7.5148 | 7.6311 | 7.8307 |
| (0.333, 0.5, 0.167) | 2.8113 | 2.9386 | 3.2103 | 7.4212 | 7.6145 | 7.7289 |
| (0.333, 0.333, 0.333) | 2.8740 | 2.9269 | 3.2102 | 7.4608 | 7.6599 | 7.8577 |
| (0.5, 0, 0.167) | 2.7584 | 2.9762 | 3.2093 | 7.5109 | 7.6525 | 7.8786 |
| (0.333, −0.333, 0) | 2.7416 | 2.9541 | 3.2091 | 7.4488 | 7.5878 | 7.7642 |
| (0, 0.5, 0.167) | 2.8325 | 2.8653 | 3.1409 | 7.3746 | 7.5025 | 7.6769 |
| (0.167, 0, −0.167) | 2.7980 | 3.0035 | 3.2066 | 7.4462 | 7.5679 | 7.8850 |
| (0.167, 0.5, 0.167) | 2.8166 | 2.8902 | 3.1621 | 7.3756 | 7.5328 | 7.6776 |
| (0.333, −0.167, 0.167) | 2.7243 | 2.9534 | 3.2058 | 7.4784 | 7.6140 | 7.7840 |
| (0.167, 0.333, −0.167) | 2.8330 | 2.9259 | 3.2042 | 7.4410 | 7.5534 | 7.7064 |
| (0.167, 0.5, 0) | 2.8072 | 2.8949 | 3.1752 | 7.3805 | 7.5409 | 7.6107 |
| (0.5, 0.5, 0.5) | 2.8720 | 2.9298 | 3.2009 | 7.5124 | 7.7061 | 7.9358 |
| (0, 0.167, 0.167) | 2.8148 | 2.9943 | 3.2002 | 7.3833 | 7.5500 | 7.7919 |
| (0.333, 0.167, 0.333) | 2.8388 | 2.9314 | 3.2001 | 7.4954 | 7.6673 | 7.8882 |
| (0.333, 0, −0.167) | 2.7741 | 2.9889 | 3.1992 | 7.5041 | 7.6282 | 7.8753 |
| (0.333, −0.333, −0.167) | 2.7792 | 2.9525 | 3.1988 | 7.4783 | 7.6453 | 7.8340 |
| (0.167, −0.333, 0) | 2.7465 | 2.9312 | 3.1812 | 7.3838 | 7.5490 | 7.6442 |
| (0.333, −0.167, −0.167) | 2.7723 | 2.9810 | 3.1940 | 7.5110 | 7.6121 | 7.8653 |
| (0, 0.333, −0.167) | 2.7927 | 2.9059 | 3.1761 | 7.3879 | 7.5400 | 7.6427 |
| (0.333, −0.333, 0.167) | 2.7407 | 2.9351 | 3.1936 | 7.4583 | 7.6078 | 7.7366 |
| (0.5, 0.333, −0.333) | 2.8154 | 2.9339 | 3.1915 | 7.5152 | 7.6720 | 7.8906 |
| (0.333, 0.333, −0.333) | 2.8463 | 2.9493 | 3.1901 | 7.5262 | 7.6610 | 7.8412 |
| (0.5, 0.333, 0.5) | 2.8660 | 2.8976 | 3.1886 | 7.5373 | 7.6927 | 7.9508 |
| (0.5, 0.167, 0.333) | 2.7947 | 2.9261 | 3.1873 | 7.5571 | 7.7182 | 7.8854 |
| (0.333, 0.5, 0.333) | 2.8478 | 2.9216 | 3.1872 | 7.4608 | 7.6343 | 7.8242 |
| (0.333, 0.5, −0.333) | 2.8629 | 2.9424 | 3.1868 | 7.5100 | 7.7351 | 7.8079 |
| (0.167, −0.167, −0.167) | 2.7955 | 2.9908 | 3.1843 | 7.4624 | 7.5526 | 7.8127 |
| (0.333, 0.333, 0.5) | 2.8833 | 2.9242 | 3.1824 | 7.5158 | 7.6642 | 7.9116 |
| (0.333, 0.5, 0.5) | 2.8691 | 2.9284 | 3.1783 | 7.5105 | 7.6829 | 7.8727 |
| (0.167, 0.167, 0.333) | 2.8522 | 2.9567 | 3.1758 | 7.4470 | 7.6096 | 7.8830 |
| (0.333, 0, 0.333) | 2.7822 | 2.9133 | 3.1758 | 7.5314 | 7.6773 | 7.8559 |
| (0.333, −0.333, −0.333) | 2.8158 | 2.9305 | 3.1758 | 7.5373 | 7.7423 | 7.7957 |
| (0.167, −0.333, 0.167) | 2.7448 | 2.9079 | 3.1702 | 7.4068 | 7.5643 | 7.6460 |
| (0.167, 0.333, 0.333) | 2.8797 | 2.9212 | 3.1731 | 7.4310 | 7.5941 | 7.8158 |
| (0.333, 0.167, −0.333) | 2.7942 | 2.9408 | 3.1717 | 7.5558 | 7.6621 | 7.8300 |
| (0.167, 0, 0.333) | 2.8091 | 2.9357 | 3.1702 | 7.4666 | 7.6206 | 7.8494 |
| (0.167, 0.167, −0.333) | 2.8170 | 2.9379 | 3.1698 | 7.5150 | 7.6049 | 7.8240 |
| (0.5, 0.167, −0.333) | 2.7611 | 2.9164 | 3.1696 | 7.5633 | 7.6935 | 7.8614 |
| (0.167, −0.333, −0.167) | 2.7938 | 2.9341 | 3.1670 | 7.4312 | 7.5624 | 7.7470 |
| (0.167, 0.5, −0.167) | 2.8397 | 2.8972 | 3.1648 | 7.4388 | 7.5457 | 7.7157 |
| (0, 0.167, −0.333) | 2.8151 | 2.9122 | 3.1639 | 7.4697 | 7.5918 | 7.7836 |
| (0.167, 0.333, −0.333) | 2.8619 | 2.9276 | 3.1628 | 7.5323 | 7.5802 | 7.7917 |
| (0.5, 0, 0.333) | 2.7536 | 2.9195 | 3.1621 | 7.5858 | 7.7113 | 7.8763 |
| (0.333, −0.167, 0.333) | 2.7574 | 2.8872 | 3.1620 | 7.5331 | 7.6823 | 7.8102 |
| (0.333, −0.333, 0.333) | 2.7938 | 2.8977 | 3.1619 | 7.4957 | 7.6410 | 7.8176 |
| (0.333, 0.167, 0.5) | 2.8461 | 2.9022 | 3.1597 | 7.5520 | 7.6620 | 7.9121 |
| (0.167, −0.167, 0.333) | 2.7884 | 2.8858 | 3.1583 | 7.4779 | 7.6439 | 7.7552 |
| (0.5, 0.167, 0.5) | 2.8407 | 2.8503 | 3.1566 | 7.5904 | 7.7037 | 7.9286 |
| (0.333, −0.333, 0.5) | 2.8373 | 2.8874 | 3.1546 | 7.5471 | 7.6859 | 7.8481 |
| (0, 0, 0.333) | 2.8148 | 2.9588 | 3.1539 | 7.4658 | 7.5817 | 7.8867 |
| (0.167, 0.5, −0.333) | 2.8770 | 2.9075 | 3.1470 | 7.5137 | 7.6014 | 7.7700 |
| (0.167, 0.5, 0.333) | 2.8434 | 2.9001 | 3.1462 | 7.4384 | 7.5600 | 7.7851 |
| (0.167, 0.333, 0.5) | 2.8886 | 2.9281 | 3.1461 | 7.5095 | 7.6222 | 7.8143 |
| (0.333, −0.167, −0.333) | 2.7746 | 2.9385 | 3.1456 | 7.5876 | 7.7066 | 7.7979 |
| (0, 0.333, 0.333) | 2.8624 | 2.9153 | 3.1433 | 7.4619 | 7.5641 | 7.7863 |
| (0.167, 0.5, 0.5) | 2.8698 | 2.9149 | 3.1430 | 7.5129 | 7.6257 | 7.7522 |
| (0.167, −0.333, −0.333) | 2.8405 | 2.9158 | 3.1430 | 7.5288 | 7.6110 | 7.7784 |
| (0, 0.167, 0.333) | 2.8402 | 2.9678 | 3.1393 | 7.4700 | 7.5796 | 7.8831 |
| (0, 0.333, −0.333) | 2.8333 | 2.9013 | 3.1386 | 7.4810 | 7.5513 | 7.7523 |
| (0.333, 0, −0.333) | 2.7617 | 2.9422 | 3.1384 | 7.5839 | 7.6998 | 7.8104 |
| (0.5, 0, 0.5) | 2.8161 | 2.8383 | 3.1379 | 7.6149 | 7.7397 | 7.8996 |
| (0.167, −0.333, 0.333) | 2.7966 | 2.8855 | 3.1362 | 7.4675 | 7.5825 | 7.7641 |
| (0.167, 0, −0.333) | 2.7989 | 2.9592 | 3.1360 | 7.5294 | 7.6084 | 7.8533 |
| (0.167, 0.167, 0.5) | 2.8525 | 2.9328 | 3.1356 | 7.5195 | 7.6121 | 7.8780 |
| (0, 0.5, 0.5) | 2.8706 | 2.9040 | 3.1318 | 7.5257 | 7.5803 | 7.6992 |
| (0, 0.5, 0.333) | 2.8550 | 2.8935 | 3.1308 | 7.4660 | 7.5307 | 7.7586 |
| (0.333, 0, 0.5) | 2.8128 | 2.8702 | 3.1272 | 7.5828 | 7.7160 | 7.8563 |
| (0.333, −0.167, 0.5) | 2.8143 | 2.8567 | 3.1256 | 7.5871 | 7.7248 | 7.8193 |
| (0.167, −0.333, 0.5) | 2.8489 | 2.8853 | 3.1230 | 7.5386 | 7.6378 | 7.7422 |
| (0.167, −0.167, −0.333) | 2.8151 | 2.9552 | 3.1223 | 7.5605 | 7.5963 | 7.8247 |
| (0, 0.333, 0.5) | 2.8810 | 2.8980 | 3.1213 | 7.5308 | 7.5863 | 7.7415 |
| (0.167, 0, 0.5) | 2.8219 | 2.9148 | 3.1102 | 7.5307 | 7.6330 | 7.8599 |
| (0, 0.167, 0.5) | 2.8542 | 2.9170 | 3.1086 | 7.5243 | 7.5916 | 7.8305 |
| (0, 0, 0.5) | 2.8257 | 2.9350 | 3.1041 | 7.5116 | 7.5927 | 7.8641 |
| (0.167, −0.167, 0.5) | 2.8393 | 2.8775 | 3.1018 | 7.5473 | 7.6575 | 7.7880 |

BoltzTraP2 returned 3.2512 eV for the valence band's top and 7.3306 eV for the conduction band's bottom. Their difference is a gap of 4.079 eV, against 4.052 eV in the run that relaxed the cell, which had rVV10 and other settings. A semilocal gap is too narrow, and a hybrid functional widens it by mixing in exact exchange. In separate runs in our DFT code, the dielectric-dependent hybrid of r²SCAN made this state's gap 1.770 eV wider than r²SCAN did, so for transport the two sides were moved that much further apart. That matters only for carriers that heat excites across it, and leaves the masses as they are.

A series can swing between its points, so 36 further k-points beside the edges were calculated and kept out of the fit:

| k | V1 calculated | V1 fitted | C1 calculated | C1 fitted |
| --- | --- | --- | --- | --- |
| (0.012, −0.005, 0.007) | 3.2448 | 3.2449 | 7.3537 | 7.3537 |
| (0.009, 0.026, −0.019) | 3.2447 | 3.2446 | 7.3536 | 7.3535 |
| (−0.032, 0.016, 0.047) | 3.2413 | 3.2413 | 7.3599 | 7.3600 |
| (−0.059, 0.068, −0.038) | 3.2416 | 3.2413 | 7.3598 | 7.3596 |
| (0.012, 0.162, 0.007) | 3.2331 | 3.2332 | 7.3422 | 7.3421 |
| (0.009, 0.193, −0.019) | 3.2287 | 3.2287 | 7.3401 | 7.3402 |
| (−0.032, 0.183, 0.047) | 3.2205 | 3.2205 | 7.3519 | 7.3521 |
| (−0.059, 0.235, −0.038) | 3.2123 | 3.2121 | 7.3503 | 7.3510 |
| (0.012, 0.329, 0.007) | 3.1887 | 3.1887 | 7.3337 | 7.3337 |
| (0.009, 0.359, −0.019) | 3.1786 | 3.1786 | 7.3388 | 7.3387 |
| (−0.032, 0.349, 0.047) | 3.1747 | 3.1746 | 7.3408 | 7.3410 |
| (−0.059, 0.401, −0.038) | 3.1615 | 3.1616 | 7.3509 | 7.3507 |
| (0.012, 0.495, 0.007) | 3.1501 | 3.1501 | 7.3441 | 7.3440 |
| (0.009, −0.474, −0.019) | 3.1506 | 3.1507 | 7.3439 | 7.3438 |
| (−0.032, −0.484, 0.047) | 3.1513 | 3.1515 | 7.3505 | 7.3502 |
| (−0.059, −0.432, −0.038) | 3.1633 | 3.1633 | 7.3399 | 7.3401 |
| (0.178, 0.162, 0.007) | 3.2464 | 3.2464 | 7.3611 | 7.3612 |
| (0.175, 0.193, −0.019) | 3.2442 | 3.2443 | 7.3606 | 7.3604 |
| (0.135, 0.183, 0.047) | 3.2390 | 3.2391 | 7.3464 | 7.3463 |
| (0.108, 0.235, −0.038) | 3.2314 | 3.2316 | 7.3464 | 7.3462 |
| (0.178, 0.329, 0.007) | 3.2211 | 3.2211 | 7.3563 | 7.3562 |
| (0.175, 0.359, −0.019) | 3.2126 | 3.2125 | 7.3674 | 7.3678 |
| (0.135, 0.349, 0.047) | 3.2033 | 3.2032 | 7.3405 | 7.3405 |
| (0.108, 0.401, −0.038) | 3.1834 | 3.1833 | 7.3600 | 7.3602 |
| (0.345, 0.162, 0.007) | 3.2482 | 3.2481 | 7.4191 | 7.4192 |
| (0.342, 0.193, −0.019) | 3.2481 | 3.2482 | 7.4212 | 7.4213 |
| (0.301, 0.183, 0.047) | 3.2503 | 3.2504 | 7.3962 | 7.3959 |
| (0.274, 0.235, −0.038) | 3.2469 | 3.2473 | 7.3990 | 7.3994 |
| (0.345, 0.329, 0.007) | 3.2485 | 3.2484 | 7.4190 | 7.4188 |
| (0.342, 0.359, −0.019) | 3.2456 | 3.2455 | 7.4312 | 7.4315 |
| (0.301, 0.349, 0.047) | 3.2403 | 3.2402 | 7.3937 | 7.3937 |
| (0.274, 0.401, −0.038) | 3.2270 | 3.2269 | 7.4210 | 7.4215 |
| (−0.488, 0.495, 0.007) | 3.2510 | 3.2510 | 7.4741 | 7.4740 |
| (−0.491, −0.474, −0.019) | 3.2510 | 3.2509 | 7.4722 | 7.4722 |
| (0.468, −0.484, 0.047) | 3.2480 | 3.2480 | 7.4700 | 7.4702 |
| (0.441, −0.432, −0.038) | 3.2419 | 3.2417 | 7.4701 | 7.4704 |

Over all the bands, weighted by how near each level is to its edge, the root mean square miss is 0.5 meV. The series overshoots the calculated edges by 5 meV at most.

### Valleys and band edges

A valley is a minimum of a band's distance from the gap. Minima with a barrier of under 15 meV between them count as one valley, which is placed at a point of symmetry if it holds one, and its depth is that of its lowest point. These lie within 0.3 eV of their edge. Copies are those that symmetry makes, less any that are joined in that way, and more copies or bands hold more carriers at the same energy.

| Carriers | k | Depth (eV) | Copies | Bands |
| --- | --- | --- | --- | --- |
| holes | (0.5, 0.5, 0) | 0.000 | 1 | 1 |
| holes | (0, 0, 0) | 0.226 | 1 | 1 |
| electrons | (0, 0.5, 0) | 0.000 | 1 | 1 |
| electrons | (0, 0.5, 0) | 0.171 | 1 | 1 |
| electrons | (0, 0.5, 0) | 0.249 | 1 | 1 |

The highest valence band is 0.15 eV wide among the calculated points, and the lowest conduction band 0.28 eV.

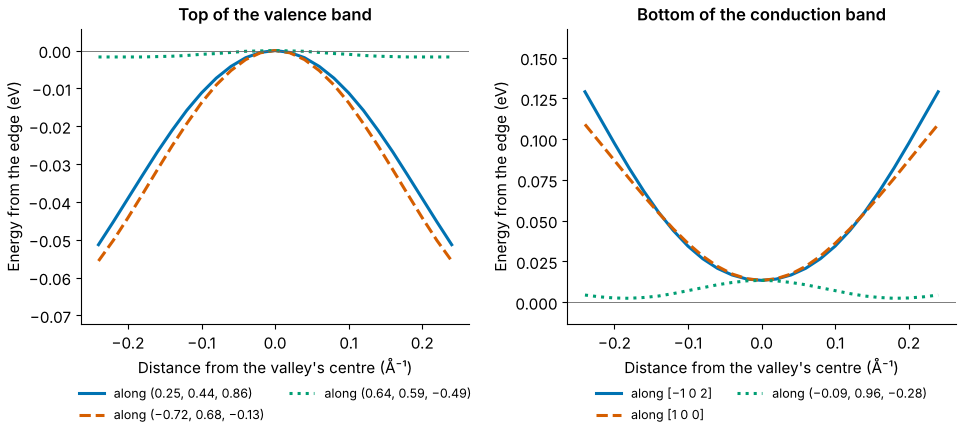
The interpolated bands of Lu3B8Sb5O24 (S75) near each edge, in r²SCAN, along the three principal axes of that side's conductivity. Thick lines are the band at the edge, and thin ones any of the next three that come into view. The two panels have their own scales.

The band at the holes' edge, in eV from that edge, through k = (0.5, 0.5, 0):

| Distance (Å⁻¹) | Along (0.25, 0.44, 0.86) | Along (−0.72, 0.68, −0.13) | Along (0.64, 0.59, −0.49) |
| --- | --- | --- | --- |
| −0.24 | −0.0513 | −0.0556 | −0.0017 |
| −0.22 | −0.0453 | −0.0502 | −0.0017 |
| −0.20 | −0.0391 | −0.0442 | −0.0017 |
| −0.18 | −0.0329 | −0.0379 | −0.0017 |
| −0.16 | −0.0268 | −0.0315 | −0.0016 |
| −0.14 | −0.0211 | −0.0252 | −0.0015 |
| −0.12 | −0.0158 | −0.0193 | −0.0013 |
| −0.10 | −0.0112 | −0.0138 | −0.0010 |
| −0.08 | −0.0073 | −0.0091 | −0.0008 |
| −0.06 | −0.0042 | −0.0053 | −0.0005 |
| −0.04 | −0.0019 | −0.0024 | −0.0002 |
| −0.02 | −0.0005 | −0.0006 | −0.0001 |
| 0.00 | 0.0000 | 0.0000 | 0.0000 |
| 0.02 | −0.0005 | −0.0006 | −0.0001 |
| 0.04 | −0.0019 | −0.0024 | −0.0002 |
| 0.06 | −0.0042 | −0.0053 | −0.0005 |
| 0.08 | −0.0073 | −0.0091 | −0.0008 |
| 0.10 | −0.0112 | −0.0138 | −0.0010 |
| 0.12 | −0.0158 | −0.0193 | −0.0013 |
| 0.14 | −0.0211 | −0.0252 | −0.0015 |
| 0.16 | −0.0268 | −0.0315 | −0.0016 |
| 0.18 | −0.0329 | −0.0379 | −0.0017 |
| 0.20 | −0.0391 | −0.0442 | −0.0017 |
| 0.22 | −0.0453 | −0.0502 | −0.0017 |
| 0.24 | −0.0513 | −0.0556 | −0.0017 |

Its rise is its mean move away from the gap at ±0.04 Å⁻¹, and a parabola has m/mₑ = 3.81 eV Å² × k² over that rise. These masses are the fitted series' at this one point, and the next section's average over all the warm carriers.

| Along | Rise (meV) | Mass (mₑ) |
| --- | --- | --- |
| (0.25, 0.44, 0.86) | 1.90 | 3.2 |
| (−0.72, 0.68, −0.13) | 2.40 | 2.5 |
| (0.64, 0.59, −0.49) | 0.20 | flat |

The band at the electrons' edge, in eV from that edge, through k = (0, 0.5, 0):

| Distance (Å⁻¹) | Along [−1 0 2] | Along [1 0 0] | Along (−0.09, 0.96, −0.28) |
| --- | --- | --- | --- |
| −0.24 | 0.1291 | 0.1091 | 0.0044 |
| −0.22 | 0.1133 | 0.0981 | 0.0033 |
| −0.20 | 0.0975 | 0.0870 | 0.0026 |
| −0.18 | 0.0823 | 0.0759 | 0.0024 |
| −0.16 | 0.0681 | 0.0652 | 0.0029 |
| −0.14 | 0.0552 | 0.0548 | 0.0038 |
| −0.12 | 0.0440 | 0.0450 | 0.0053 |
| −0.10 | 0.0344 | 0.0361 | 0.0071 |
| −0.08 | 0.0267 | 0.0283 | 0.0089 |
| −0.06 | 0.0208 | 0.0220 | 0.0107 |
| −0.04 | 0.0167 | 0.0173 | 0.0121 |
| −0.02 | 0.0142 | 0.0144 | 0.0131 |
| 0.00 | 0.0134 | 0.0134 | 0.0134 |
| 0.02 | 0.0142 | 0.0144 | 0.0131 |
| 0.04 | 0.0167 | 0.0173 | 0.0121 |
| 0.06 | 0.0208 | 0.0220 | 0.0107 |
| 0.08 | 0.0267 | 0.0283 | 0.0089 |
| 0.10 | 0.0344 | 0.0361 | 0.0071 |
| 0.12 | 0.0440 | 0.0450 | 0.0053 |
| 0.14 | 0.0552 | 0.0548 | 0.0038 |
| 0.16 | 0.0681 | 0.0652 | 0.0029 |
| 0.18 | 0.0823 | 0.0759 | 0.0024 |
| 0.20 | 0.0975 | 0.0870 | 0.0026 |
| 0.22 | 0.1133 | 0.0981 | 0.0033 |
| 0.24 | 0.1291 | 0.1091 | 0.0044 |

Its rises and masses are found in the same way.

| Along | Rise (meV) | Mass (mₑ) |
| --- | --- | --- |
| [−1 0 2] | 3.30 | 1.8 |
| [1 0 0] | 3.90 | 1.6 |
| (−0.09, 0.96, −0.28) | −1.30 | bends towards the gap |

### Effective masses

The mass that counts for conduction averages over every valley and band that the carriers occupy. With one time τ between collisions, σ = ne²τ/m, so the calculated σ/τ and n give the tensor 1/m without any knowledge of τ.

For holes at 300 K, BoltzTraP2 returned these densities and conductivities, with σ/τ in 10¹⁶ S/(m s):

| Fermi level into the band (eV) | Holes per cm³ | xx | xy | xz | yy | yz | zz |
| --- | --- | --- | --- | --- | --- | --- | --- |
| −0.290 | 1.02×10¹⁶ | 0.0027 | −0.0006 | 0.0015 | 0.0032 | 0.0020 | 0.0053 |
| −0.270 | 2.21×10¹⁶ | 0.0058 | −0.0013 | 0.0033 | 0.0070 | 0.0042 | 0.0115 |
| −0.250 | 4.80×10¹⁶ | 0.0125 | −0.0027 | 0.0071 | 0.0152 | 0.0092 | 0.0250 |
| −0.230 | 1.04×10¹⁷ | 0.0271 | −0.0059 | 0.0153 | 0.0330 | 0.0199 | 0.0541 |
| −0.210 | 2.25×10¹⁷ | 0.0587 | −0.0127 | 0.0331 | 0.0716 | 0.0432 | 0.1172 |
| −0.190 | 4.88×10¹⁷ | 0.1273 | −0.0276 | 0.0718 | 0.1552 | 0.0935 | 0.2541 |
| −0.170 | 1.06×10¹⁸ | 0.2757 | −0.0598 | 0.1556 | 0.3362 | 0.2026 | 0.5506 |
| −0.150 | 2.29×10¹⁸ | 0.5972 | −0.1294 | 0.3371 | 0.7280 | 0.4388 | 1.1924 |
| −0.130 | 4.96×10¹⁸ | 1.2919 | −0.2796 | 0.7293 | 1.5747 | 0.9490 | 2.5796 |
| −0.110 | 1.07×10¹⁹ | 2.7883 | −0.6023 | 1.5746 | 3.3978 | 2.0473 | 5.5682 |
| −0.090 | 2.31×10¹⁹ | 5.9883 | −1.2877 | 3.3841 | 7.2932 | 4.3927 | 11.9617 |
| −0.070 | 4.92×10¹⁹ | 12.7275 | −2.7112 | 7.2034 | 15.4827 | 9.3172 | 25.4362 |

Between those rows, the 1.0×10¹⁷ holes per cm³ of a net doping of 10¹⁷ have this σ/τ, in the same unit:

```
    0.026059    -0.005650     0.014707
   -0.005650     0.031770     0.019149
    0.014707     0.019149     0.052029
```

Dividing by ne²/mₑ = 0.2818, also in that unit, gives 1/m in 1/mₑ:

```
    0.09247    -0.02005     0.05219
   -0.02005     0.11274     0.06796
    0.05219     0.06796     0.18463
```

Its principal masses are 4.3 along (0.25, 0.44, 0.86), 8.3 along (0.72, −0.68, 0.13) and 29 along (0.64, 0.59, −0.49). The conductivity mass of grains side by side is their harmonic mean, 7.70 mₑ. The Fermi level lies 0.231 eV from the edge, inside the gap, where one parabolic band of free electrons would hold 3.30×10¹⁵ per cm³. The density-of-states mass is therefore (1.00×10¹⁷/3.30×10¹⁵)^(2/3) = 9.72 mₑ.

With four different tenths of the k-points left out of the fit, though never the two at the edges, the conductivity mass is 7.685, 7.707, 7.698 and 7.696. Its largest change, 0.012 mₑ, is taken as the error from the sampling.

For electrons at 300 K, BoltzTraP2 returned these densities and conductivities, with σ/τ in 10¹⁶ S/(m s):

| Fermi level into the band (eV) | Electrons per cm³ | xx | xy | xz | yy | yz | zz |
| --- | --- | --- | --- | --- | --- | --- | --- |
| −0.250 | 1.34×10¹⁶ | 0.0149 | 0.0009 | −0.0007 | 0.0039 | 0.0046 | 0.0186 |
| −0.230 | 2.90×10¹⁶ | 0.0322 | 0.0020 | −0.0015 | 0.0084 | 0.0100 | 0.0404 |
| −0.210 | 6.28×10¹⁶ | 0.0699 | 0.0044 | −0.0033 | 0.0181 | 0.0217 | 0.0875 |
| −0.190 | 1.36×10¹⁷ | 0.1514 | 0.0095 | −0.0071 | 0.0393 | 0.0469 | 0.1897 |
| −0.170 | 2.95×10¹⁷ | 0.3281 | 0.0206 | −0.0153 | 0.0852 | 0.1017 | 0.4111 |
| −0.150 | 6.39×10¹⁷ | 0.7106 | 0.0447 | −0.0332 | 0.1845 | 0.2204 | 0.8906 |
| −0.130 | 1.38×10¹⁸ | 1.5380 | 0.0966 | −0.0719 | 0.3993 | 0.4770 | 1.9278 |
| −0.110 | 2.99×10¹⁸ | 3.3228 | 0.2082 | −0.1551 | 0.8625 | 1.0312 | 4.1658 |
| −0.090 | 6.44×10¹⁸ | 7.1512 | 0.4462 | −0.3329 | 1.8552 | 2.2223 | 8.9703 |
| −0.070 | 1.38×10¹⁹ | 15.2665 | 0.9439 | −0.7065 | 3.9558 | 4.7572 | 19.1718 |
| −0.050 | 2.91×10¹⁹ | 32.0544 | 1.9451 | −1.4646 | 8.2864 | 10.0450 | 40.3506 |
| −0.030 | 5.99×10¹⁹ | 65.1677 | 3.8109 | −2.8979 | 16.7761 | 20.6479 | 82.4368 |

Between those rows, the 1.0×10¹⁷ electrons per cm³ of a net doping of 10¹⁷ have this σ/τ, in the same unit:

```
    0.111271     0.006997    -0.005206
    0.006997     0.028896     0.034495
   -0.005206     0.034495     0.139440
```

Dividing by ne²/mₑ = 0.2818, also in that unit, gives 1/m in 1/mₑ:

```
    0.39487     0.02483    -0.01847
    0.02483     0.10254     0.12241
   -0.01847     0.12241     0.49483
```

Its principal masses are 1.9 along [−1 0 2], 2.5 along [1 0 0] and 15 along (−0.09, 0.96, −0.28). The conductivity mass of grains side by side is their harmonic mean, 3.02 mₑ. The Fermi level lies 0.198 eV from the edge, inside the gap, where one parabolic band of free electrons would hold 1.19×10¹⁶ per cm³. The density-of-states mass is therefore (1.00×10¹⁷/1.19×10¹⁶)^(2/3) = 4.14 mₑ.

With four different tenths of the k-points left out of the fit, though never the two at the edges, the conductivity mass is 3.017, 3.027, 3.028 and 3.025. Its largest change, 0.0060 mₑ, is taken as the error from the sampling. BoltzTraP2's four fits and sums, for both carriers, took 13 s on 4 CPUs (AMD EPYC).

Hotter carriers reach further from the edge, where a band is no longer a parabola and other valleys begin:

| Carriers | T (K) | Lightest | Middle | Heaviest | Conductivity mass | Density-of-states mass |
| --- | --- | --- | --- | --- | --- | --- |
| holes | 300 | 4.26 | 8.27 | 29.1 | 7.70 | 9.72 |
| holes | 600 | 6.66 | 13.7 | over 30 | 12.0 | 7.65 |
| holes | 900 | 9.35 | 19.7 | over 30 | 16.7 | 6.39 |
| electrons | 300 | 1.88 | 2.52 | 15.4 | 3.02 | 4.14 |
| electrons | 600 | 2.63 | 3.88 | 22.4 | 4.40 | 4.13 |
| electrons | 900 | 3.70 | 5.48 | 26.8 | 6.12 | 4.15 |

### The undoped crystal

A band holds carriers as N = 2(m kT/2πħ²)^(3/2) levels at its edge would, with m the density-of-states mass above. Heat then excites nᵢ = √(N_c N_v) exp(−E_g/2kT) of each kind. The gap is 4.079 + 1.770 = 5.849 eV, with the correction from the dielectric-dependent hybrid of r²SCAN, and is kept at its value for atoms at rest. Hybrids differ in how much exact exchange they mix in, and so in the gap. In the calculation of this polymorph's optics, HSE06 widens it by 4.875 − 4.053 = 0.822 eV. That would multiply nᵢ at 300 K by exp((1.770 − 0.822) eV/2kT), which is about 9.2×10⁷, and shows how uncertain nᵢ is.

| T (K) | N_c (per cm³) | N_v (per cm³) | E_g/2kT | nᵢ (per cm³) | Fermi level above the valence top (eV) |
| --- | --- | --- | --- | --- | --- |
| 300 | 2.12×10²⁰ | 7.60×10²⁰ | 113.13 | 2.96×10⁻²⁹ | 2.941 |
| 600 | 5.97×10²⁰ | 1.50×10²¹ | 56.57 | 2.57×10⁻⁴ | 2.949 |
| 900 | 1.10×10²¹ | 2.11×10²¹ | 37.71 | 63900 | 2.950 |

### Limits

A mass's error bar is its largest change when a tenth of the k-points is left out of the fit. That covers the sampling alone, and not the functional or the model. Spin–orbit coupling is left out of S75, though heavy elements make up much of a band edge in the run that relaxed the cell, so that side's mass is uncertain. No Boltzmann mobility is given for holes. The holes' conductivity mass is over 3 electron masses, so they would go only about an atomic spacing between collisions, and band transport doesn't describe them. No Boltzmann mobility is given for electrons. The electrons' conductivity mass is over 3 electron masses, so they would go only about an atomic spacing between collisions, and band transport doesn't describe them. Whether the crystal can be doped is a question for its defects.

## Thermoelectric transport in Lu3B8Sb5O24 (S75)

The bands are VASP's, in r²SCAN, with a Hubbard U where the polymorph has one.

The values are those of state S75, which stands for the polymorph. The bands, and any rates of scattering, are those of the calculation of the carriers.

### From the bands alone

The Seebeck coefficient S is the mean entropy that a carrier takes with it, over its charge. It depends on how the time between collisions changes with energy, and not on its size, so with few carriers, all of one kind, the bands nearly settle it. Rigid bands are filled to each doping. Two simple models show how much it hangs on the scattering: one time for all carriers, and a rate in proportion to the density of states, as sound waves give. σ/τ is the conductivity for each second of that one time. A mean S is tr(σS)/tr σ, in which each direction counts by its conductivity, so off-diagonal terms can put it outside the three entries shown. The second model's rate can turn the sign of S, which is that model's doing and no prediction. Where heat excites about as many carriers as the doping gives, electrons and holes cancel in S, which then hangs on the gap and on the ratio of their times.

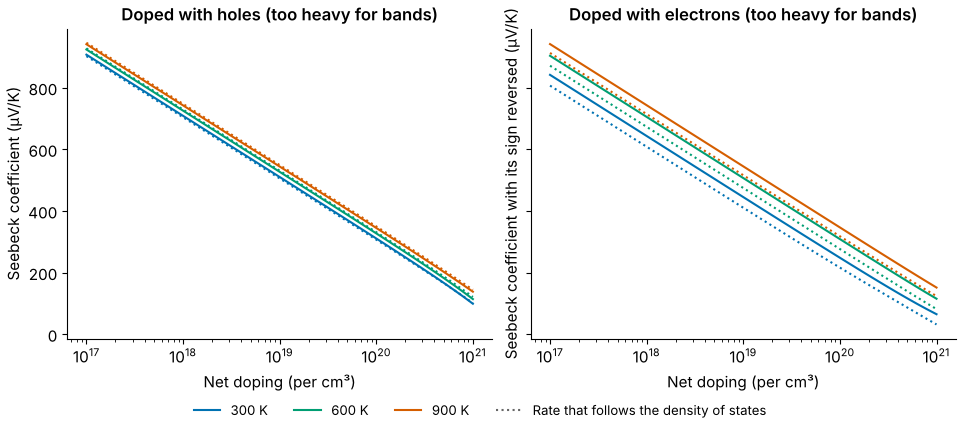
The Seebeck coefficient of Lu3B8Sb5O24 (S75) from its bands alone, for grains side by side. Solid lines give every carrier the same time between collisions, and dotted ones a rate of scattering in proportion to the density of states. Where the carriers are too heavy for bands, the values are only formal.

With holes, which are too heavy for band transport, so that these are formal values, BoltzTraP2's sums give the following, with S in μV/K:

| T (K) | Net doping per cm³ | Fermi level into the band (eV) | S xx | S yy | S zz | Mean S | Mean S in the second model | σ/τ (S/(m s)) |
| --- | --- | --- | --- | --- | --- | --- | --- | --- |
| 300 | 10¹⁷ | −0.231 | +915 | +909 | +917 | +907 | +903 | 3.66×10¹⁴ |
| 300 | 3×10¹⁷ | −0.203 | +820 | +814 | +822 | +813 | +808 | 1.10×10¹⁵ |
| 300 | 10¹⁸ | −0.171 | +716 | +711 | +719 | +709 | +704 | 3.66×10¹⁵ |
| 300 | 3×10¹⁸ | −0.143 | +622 | +616 | +624 | +614 | +609 | 1.10×10¹⁶ |
| 300 | 10¹⁹ | −0.112 | +518 | +512 | +520 | +510 | +506 | 3.66×10¹⁶ |
| 300 | 3×10¹⁹ | −0.083 | +423 | +417 | +425 | +415 | +411 | 1.09×10¹⁷ |
| 300 | 10²⁰ | −0.051 | +319 | +312 | +320 | +311 | +307 | 3.60×10¹⁷ |
| 300 | 3×10²⁰ | −0.019 | +221 | +214 | +223 | +213 | +211 | 1.04×10¹⁸ |
| 300 | 10²¹ | +0.024 | +107 | +97 | +108 | +99 | +101 | 3.00×10¹⁸ |
| 600 | 10¹⁷ | −0.497 | +929 | +928 | +931 | +924 | +928 | 2.34×10¹⁴ |
| 600 | 3×10¹⁷ | −0.440 | +834 | +833 | +836 | +829 | +833 | 7.03×10¹⁴ |
| 600 | 10¹⁸ | −0.378 | +730 | +729 | +733 | +726 | +729 | 2.34×10¹⁵ |
| 600 | 3×10¹⁸ | −0.321 | +636 | +634 | +638 | +631 | +635 | 7.03×10¹⁵ |
| 600 | 10¹⁹ | −0.259 | +532 | +531 | +534 | +527 | +531 | 2.34×10¹⁶ |
| 600 | 3×10¹⁹ | −0.202 | +437 | +436 | +439 | +432 | +436 | 6.99×10¹⁶ |
| 600 | 10²⁰ | −0.138 | +332 | +331 | +334 | +327 | +331 | 2.30×10¹⁷ |
| 600 | 3×10²⁰ | −0.078 | +234 | +233 | +237 | +229 | +234 | 6.63×10¹⁷ |
| 600 | 10²¹ | −0.002 | +118 | +119 | +121 | +114 | +121 | 1.88×10¹⁸ |
| 900 | 10¹⁷ | −0.772 | +944 | +954 | +947 | +941 | +946 | 1.68×10¹⁴ |
| 900 | 3×10¹⁷ | −0.687 | +850 | +860 | +852 | +846 | +851 | 5.05×10¹⁴ |
| 900 | 10¹⁸ | −0.594 | +746 | +756 | +749 | +743 | +748 | 1.68×10¹⁵ |
| 900 | 3×10¹⁸ | −0.508 | +651 | +661 | +654 | +648 | +653 | 5.05×10¹⁵ |
| 900 | 10¹⁹ | −0.415 | +547 | +557 | +550 | +544 | +549 | 1.68×10¹⁶ |
| 900 | 3×10¹⁹ | −0.329 | +452 | +462 | +455 | +449 | +454 | 5.02×10¹⁶ |
| 900 | 10²⁰ | −0.234 | +348 | +358 | +351 | +345 | +350 | 1.65×10¹⁷ |
| 900 | 3×10²⁰ | −0.145 | +251 | +263 | +254 | +248 | +253 | 4.77×10¹⁷ |
| 900 | 10²¹ | −0.036 | +140 | +156 | +144 | +138 | +144 | 1.37×10¹⁸ |

With four different tenths of the k-points left out of the fit, the mean S at 300 K and 10¹⁹ holes per cm³ is +510.0, +509.7, +510.0 and +510.0.

With electrons, which are too heavy for band transport, so that these are formal values, BoltzTraP2's sums give the following, with S in μV/K:

| T (K) | Net doping per cm³ | Fermi level into the band (eV) | S xx | S yy | S zz | Mean S | Mean S in the second model | σ/τ (S/(m s)) |
| --- | --- | --- | --- | --- | --- | --- | --- | --- |
| 300 | 10¹⁷ | −0.198 | −837 | −826 | −845 | −842 | −807 | 9.32×10¹⁴ |
| 300 | 3×10¹⁷ | −0.170 | −743 | −731 | −750 | −747 | −712 | 2.80×10¹⁵ |
| 300 | 10¹⁸ | −0.138 | −639 | −627 | −646 | −643 | −608 | 9.32×10¹⁵ |
| 300 | 3×10¹⁸ | −0.110 | −544 | −533 | −552 | −549 | −514 | 2.79×10¹⁶ |
| 300 | 10¹⁹ | −0.078 | −440 | −429 | −448 | −445 | −410 | 9.29×10¹⁶ |
| 300 | 3×10¹⁹ | −0.049 | −346 | −336 | −354 | −351 | −317 | 2.77×10¹⁷ |
| 300 | 10²⁰ | −0.015 | −243 | −235 | −252 | −248 | −216 | 9.03×10¹⁷ |
| 300 | 3×10²⁰ | +0.022 | −149 | −151 | −161 | −157 | −127 | 2.54×10¹⁸ |
| 300 | 10²¹ | +0.083 | −54 | −84 | −70 | −65 | −32 | 6.66×10¹⁸ |
| 600 | 10¹⁷ | −0.450 | −900 | −923 | −904 | −904 | −871 | 6.41×10¹⁴ |
| 600 | 3×10¹⁷ | −0.393 | −806 | −828 | −809 | −809 | −777 | 1.92×10¹⁵ |
| 600 | 10¹⁸ | −0.330 | −702 | −724 | −705 | −705 | −673 | 6.41×10¹⁵ |
| 600 | 3×10¹⁸ | −0.274 | −607 | −630 | −611 | −611 | −578 | 1.92×10¹⁶ |
| 600 | 10¹⁹ | −0.211 | −504 | −526 | −507 | −507 | −475 | 6.39×10¹⁶ |
| 600 | 3×10¹⁹ | −0.154 | −409 | −432 | −412 | −412 | −380 | 1.91×10¹⁷ |
| 600 | 10²⁰ | −0.089 | −306 | −330 | −309 | −309 | −276 | 6.24×10¹⁷ |
| 600 | 3×10²⁰ | −0.026 | −212 | −241 | −214 | −215 | −182 | 1.77×10¹⁸ |
| 600 | 10²¹ | +0.056 | −116 | −154 | −110 | −115 | −82 | 4.85×10¹⁸ |
| 900 | 10¹⁷ | −0.722 | −943 | −981 | −937 | −942 | −913 | 4.61×10¹⁴ |
| 900 | 3×10¹⁷ | −0.637 | −848 | −886 | −842 | −847 | −818 | 1.38×10¹⁵ |
| 900 | 10¹⁸ | −0.543 | −745 | −782 | −738 | −743 | −714 | 4.61×10¹⁵ |
| 900 | 3×10¹⁸ | −0.458 | −650 | −688 | −643 | −648 | −620 | 1.38×10¹⁶ |
| 900 | 10¹⁹ | −0.365 | −546 | −584 | −540 | −545 | −516 | 4.60×10¹⁶ |
| 900 | 3×10¹⁹ | −0.279 | −452 | −490 | −445 | −450 | −421 | 1.37×10¹⁷ |
| 900 | 10²⁰ | −0.184 | −348 | −387 | −341 | −347 | −318 | 4.51×10¹⁷ |
| 900 | 3×10²⁰ | −0.094 | −255 | −295 | −246 | −252 | −224 | 1.30×10¹⁸ |
| 900 | 10²¹ | +0.016 | −156 | −200 | −142 | −151 | −124 | 3.73×10¹⁸ |

With four different tenths of the k-points left out of the fit, the mean S at 300 K and 10¹⁹ electrons per cm³ is −445.1, −444.7, −445.5 and −445.1.

### Limits

The error bar on a Seebeck coefficient from the bands alone is its largest change when a tenth of the k-points is left out of the fit. That covers the sampling alone, and not the functional or the model. Spin–orbit coupling is left out of S75, though heavy elements make up much of a band edge in the run that relaxed the cell, so that side's mass is uncertain. No power factor is given for holes. The holes' conductivity mass is over 3 electron masses, so they would go only about an atomic spacing between collisions, and band transport doesn't describe them. No power factor is given for electrons. The electrons' conductivity mass is over 3 electron masses, so they would go only about an atomic spacing between collisions, and band transport doesn't describe them. The holes are so heavy that they may hop, and the Seebeck coefficient of a band then doesn't apply. The electrons are so heavy that they may hop, and the Seebeck coefficient of a band then doesn't apply. The bands are taken as rigid, and as they are at 0 K. Whether the crystal can be doped so far, or survives these temperatures, isn't decided here.
